# Simulated properties of RbXeF3, polymorph S5

The nominal charges in RbXeF3 are Rb +1, Xe +2 and F -1. A structure search gave the polymorphs and their orderings their names. “The learned potential” is the interatomic potential of that search. Our DFT code, like VASP, is a plane-wave DFT code. These logs supplement a report on the compound, whose other calculations supply the inputs that aren't derived here.

S5, an ordered state, as relaxed in r²SCAN+rVV10 with no U, in fractional coordinates:
P21/c; a 13.363, b 3.939, c 8.115, α 90.0, β 90.5, γ 90.0
Rb 4e 0.399 0.736 0.624
Xe 4e 0.137 0.010 0.372
F 4e 0.395 0.249 0.372
F 4e 0.209 0.023 0.591
F 4e 0.060 0.509 0.656
Rb has 6 F at 2.75–2.87 Å; Xe has 2 F at 2.01–2.02 Å.
By those neighbours, the Rb polyhedra share corners and edges with one another and form sheets; no two Xe share an anion. All the bonds between cations and anions together form sheets.

A calculation below may use another cell or other axes, or relax the structure again.

## Charges and bonding of RbXeF3 in polymorph S5

It is one ordered structure, in space group P21/c.

Bader's analysis divides space at the surfaces across which the electron density has no gradient, so that each nucleus has a basin. The basins were found in the density of all electrons, rebuilt from the projector-augmented waves, with the weights of Yu and Trinkle in critic2. The smooth valence density was then added up in them, since a grid can't resolve the cusps at the nuclei.

The cell has 20 atoms, and these vectors in Å, which fix the axes x, y and z and all fractional coordinates: a₁ = (3.9394, -0.0001, -0.0110); a₂ = (0.0012, 8.1146, -0.0413); a₃ = (0.0464, 0.1845, 13.3616). The density is that of r²SCAN+rVV10 in VASP at 600 eV, on a 6×3×2 mesh of k-points, and is tabulated on a grid of 60×120×192 points.

```
       N       E                     dE             d eps       ncg     rms          rms(c)
DAV:   1    -0.224496924650E+03   -0.22450E+03   -0.11001E+01  6216   0.419E+01    0.253E+01
DAV:   2    -0.234615331929E+03   -0.10118E+02   -0.14595E+02  5808   0.773E+01    0.246E+01
DAV:   3    -0.225246692132E+03    0.93686E+01   -0.16740E+01  5888   0.320E+01    0.124E+01
DAV:   4    -0.221386648986E+03    0.38600E+01   -0.14116E+01  5628   0.302E+01    0.367E+00
DAV:   5    -0.221452656491E+03   -0.66008E-01   -0.13992E+00  5896   0.837E+00    0.987E+00
DAV:   6    -0.221426344329E+03    0.26312E-01   -0.93290E-02  6736   0.204E+00    0.940E+00
DAV:   7    -0.221398946978E+03    0.27397E-01   -0.13500E-02  6648   0.894E-01    0.992E+00
DAV:   8    -0.221185541124E+03    0.21341E+00   -0.19072E-01  5912   0.582E+00    0.134E+01
DAV:   9    -0.221222974981E+03   -0.37434E-01   -0.19495E-01  5880   0.392E+00    0.233E+01
DAV:  10    -0.221060168016E+03    0.16281E+00   -0.20090E-01  6016   0.473E+00    0.627E+00
DAV:  11    -0.221016570140E+03    0.43598E-01   -0.39601E-01  6200   0.583E+00    0.123E+01
DAV:  12    -0.221032661966E+03   -0.16092E-01   -0.19809E-01  6080   0.423E+00    0.134E+00
DAV:  13    -0.221053776592E+03   -0.21115E-01   -0.95686E-02  6336   0.272E+00    0.728E+00
DAV:  14    -0.221012475014E+03    0.41302E-01   -0.26191E-02  5640   0.139E+00    0.545E+00
DAV:  15    -0.220968938636E+03    0.43536E-01   -0.66789E-02  6200   0.206E+00    0.832E-01
DAV:  16    -0.220960710470E+03    0.82282E-02   -0.22749E-02  5888   0.900E-01    0.127E+00
DAV:  17    -0.220959913234E+03    0.79724E-03   -0.23436E-03  5912   0.508E-01    0.736E-01
DAV:  18    -0.220958187861E+03    0.17254E-02   -0.10993E-03  6168   0.258E-01    0.359E-01
DAV:  19    -0.220957056703E+03    0.11312E-02   -0.22020E-03  6520   0.473E-01    0.150E+00
DAV:  20    -0.220956706455E+03    0.35025E-03   -0.14452E-03  5736   0.277E-01    0.101E+00
DAV:  21    -0.220956627061E+03    0.79394E-04   -0.43496E-04  6296   0.171E-01    0.524E-01
DAV:  22    -0.220956631102E+03   -0.40413E-05   -0.52074E-05  4976   0.511E-02
   1 F= -.22095663E+03 E0= -.22095663E+03  d E =-.106902E-25
```

This is critic2's table, with the atoms in order of atomic number. Volumes are in bohr³, each of 0.14818 Å³. The last column has the valence electrons in each basin, and the columns cp, ncp and mult, which label the sites, aren't used. Nor are Pop and Lap, the sums of the whole density and its Laplacian, which the cusps spoil.

```
* Integrated atomic properties
# Integrable properties 1 to 4
# Id   cp   ncp   Name  Z   mult     Volume            Pop             Lap          electrons
  1    1    1      F    9   --   1.30463491E+02  9.88813882E+00 -1.80548109E-01  7.87475986E+00
  2    2    2      F    9   --   1.30498468E+02  9.88342883E+00 -1.56202625E-01  7.87475875E+00
  3    3    1      F    9   --   1.30463491E+02  9.88813882E+00 -1.80548109E-01  7.87475986E+00
  4    4    2      F    9   --   1.30498468E+02  9.88342883E+00 -1.56202625E-01  7.87475875E+00
  5    5    3      F    9   --   1.05133994E+02  9.65689248E+00 -1.27088040E-02  7.62330465E+00
  6    6    4      F    9   --   1.05198230E+02  9.69643339E+00 -2.52460823E-02  7.62329376E+00
  7    7    3      F    9   --   1.05133994E+02  9.65689248E+00 -1.27088040E-02  7.62330465E+00
  8    8    4      F    9   --   1.05198230E+02  9.69643339E+00 -2.52460823E-02  7.62329376E+00
  9    9    5      F    9   --   9.83949186E+01  9.54453312E+00  1.71092132E-02  7.61901317E+00
  10   10   6      F    9   --   9.84110890E+01  9.54608469E+00  2.44411338E-02  7.61896144E+00
  11   11   5      F    9   --   9.83949186E+01  9.54453312E+00  1.71092131E-02  7.61901317E+00
  12   12   6      F    9   --   9.84110890E+01  9.54608469E+00  2.44411338E-02  7.61896144E+00
  13   13   7      Rb   37  --   1.78860967E+02  3.55975533E+01  1.26349361E-01  8.11618138E+00
  14   14   8      Rb   37  --   1.78851914E+02  3.59345013E+01  1.05022905E-01  8.11620397E+00
  15   15   7      Rb   37  --   1.78860967E+02  3.55975533E+01  1.26349361E-01  8.11618138E+00
  16   16   8      Rb   37  --   1.78851914E+02  3.59345013E+01  1.05022905E-01  8.11620397E+00
  17   17   9      Xe   54  --   2.07754847E+02  5.06366686E+01  5.85361249E-02  6.76679714E+00
  18   18   10     Xe   54  --   2.07720512E+02  5.06105776E+01  4.32468828E-02  6.76672373E+00
  19   19   9      Xe   54  --   2.07754847E+02  5.06366686E+01  5.85361250E-02  6.76679714E+00
  20   20   10     Xe   54  --   2.07720512E+02  5.06105776E+01  4.32468829E-02  6.76672373E+00
------------------------------------------------------------------------------------------------
  Sum                            2.88257686E+03  4.61989624E+02 -1.67889452E-11  1.51999996E+02
```

critic2 took 8.8 s, reading the grids included, with 16 threads (AMD EPYC).

The basins hold 152.000 of the cell's 152 valence electrons, and fill 427.15 of its 427.15 Å³. An atom's charge is the valence count that the calculation gives it, less the electrons N in its basin. Its radius is that of a sphere of the basin's volume.

| Site | Atoms | Fractional position | Valence | N | Charge (e) | Volume (Å³) | Radius (Å) |
| --- | --- | --- | --- | --- | --- | --- | --- |
| Rb | 4 | 0.264 0.876 0.899 | 9 | 8.116 | +0.884 | 26.50 | 1.85 |
| Xe | 4 | 0.990 0.128 0.636 | 8 | 6.767 | +1.233 | 30.78 | 1.94 |
| F1 | 4 | 0.751 0.128 0.895 | 7 | 7.875 | -0.875 | 19.34 | 1.67 |
| F2 | 4 | 0.977 0.909 0.709 | 7 | 7.623 | -0.623 | 15.58 | 1.55 |
| F3 | 4 | 0.491 0.844 0.560 | 7 | 7.619 | -0.619 | 14.58 | 1.52 |

For an error bar the charges were found again in r²SCAN with lighter settings: 500 eV, a 3×2×1 mesh, a grid of 48×96×160 points and no rVV10.

```
* Integrated atomic properties
# Integrable properties 1 to 4
# Id   cp   ncp   Name  Z   mult     Volume            Pop             Lap          electrons
  1    1    1      F    9   --   1.30333462E+02  1.00557358E+01 -5.26561387E-01  7.87473975E+00
  2    2    2      F    9   --   1.30366185E+02  1.00767103E+01 -5.16804228E-01  7.87472844E+00
  3    3    1      F    9   --   1.30333462E+02  1.00557358E+01 -5.26561387E-01  7.87473975E+00
  4    4    2      F    9   --   1.30366185E+02  1.00767103E+01 -5.16804228E-01  7.87472844E+00
  5    5    3      F    9   --   1.05340997E+02  9.56824721E+00 -1.44352256E-02  7.62365487E+00
  6    6    4      F    9   --   1.05401365E+02  9.58423025E+00  1.01098026E-02  7.62361856E+00
  7    7    3      F    9   --   1.05340997E+02  9.56824721E+00 -1.44352256E-02  7.62365487E+00
  8    8    4      F    9   --   1.05401365E+02  9.58423025E+00  1.01098026E-02  7.62361856E+00
  9    9    5      F    9   --   9.84626789E+01  9.54136337E+00  2.21927148E-02  7.61949520E+00
  10   10   6      F    9   --   9.84804635E+01  9.55160841E+00  8.61349762E-03  7.61941803E+00
  11   11   5      F    9   --   9.84626789E+01  9.54136337E+00  2.21927147E-02  7.61949520E+00
  12   12   6      F    9   --   9.84804635E+01  9.55160841E+00  8.61349762E-03  7.61941803E+00
  13   13   7      Rb   37  --   1.79015024E+02  3.60174465E+01  6.61827757E-01  8.11704004E+00
  14   14   8      Rb   37  --   1.79008077E+02  3.60716908E+01  6.38613997E-01  8.11708100E+00
  15   15   7      Rb   37  --   1.79015024E+02  3.60174465E+01  6.61827757E-01  8.11704004E+00
  16   16   8      Rb   37  --   1.79008077E+02  3.60716908E+01  6.38613997E-01  8.11708100E+00
  17   17   9      Xe   54  --   2.07457219E+02  4.99065546E+01 -1.46157582E-01  6.76515626E+00
  18   18   10     Xe   54  --   2.07422959E+02  4.98125911E+01 -1.37399347E-01  6.76506805E+00
  19   19   9      Xe   54  --   2.07457219E+02  4.99065546E+01 -1.46157582E-01  6.76515626E+00
  20   20   10     Xe   54  --   2.07422959E+02  4.98125911E+01 -1.37399347E-01  6.76506805E+00
------------------------------------------------------------------------------------------------
  Sum                            2.88257686E+03  4.60372357E+02  5.69128078E-13  1.52000000E+02
```

critic2 took 1.1 s, reading the grids included, with 16 threads (AMD EPYC).

Then they were found with those settings in the hybrid HSE06.

```
       N       E                     dE             d eps       ncg     rms          rms(c)
DAV:   1    -0.793109570435E+02   -0.79311E+02   -0.29437E+00   900   0.934E+00    0.106E+01
DAV:   2    -0.793495647758E+02   -0.38608E-01   -0.21692E-01  1065   0.220E+00    0.857E+00
DAV:   3    -0.793478786434E+02    0.16861E-02   -0.10843E-02  1215   0.495E-01    0.612E+00
DAV:   4    -0.793457589510E+02    0.21197E-02   -0.17960E-03   900   0.234E-01    0.452E+00
DAV:   5    -0.793448272159E+02    0.93174E-03   -0.85765E-04   645   0.157E-01    0.337E+00
DAV:   6    -0.793443492434E+02    0.47797E-03   -0.31173E-04   540   0.124E-01    0.251E+00
DAV:   7    -0.793440895270E+02    0.25972E-03   -0.25096E-04   540   0.122E-01    0.188E+00
DAV:   8    -0.793439538484E+02    0.13568E-03   -0.17134E-04   540   0.102E-01    0.140E+00
DAV:   9    -0.793438822637E+02    0.71585E-04   -0.12536E-04   540   0.823E-02    0.104E+00
DAV:  10    -0.793438436799E+02    0.38584E-04   -0.88232E-05   540   0.807E-02    0.773E-01
DAV:  11    -0.793438226991E+02    0.20981E-04   -0.72627E-05   540   0.636E-02    0.570E-01
DAV:  12    -0.793438104261E+02    0.12273E-04   -0.57642E-05   495   0.584E-02    0.417E-01
DAV:  13    -0.793438023810E+02    0.80452E-05   -0.48018E-05   495   0.514E-02    0.304E-01
DAV:  14    -0.793437970387E+02    0.53423E-05   -0.41603E-05   495   0.456E-02
   1 F= -.79343797E+02 E0= -.79343797E+02  d E =-.385579E-21
```

```
* Integrated atomic properties
# Integrable properties 1 to 4
# Id   cp   ncp   Name  Z   mult     Volume            Pop             Lap          electrons
  1    1    1      F    9   --   1.30326491E+02  1.00658104E+01 -5.50365019E-01  7.88426548E+00
  2    2    2      F    9   --   1.30358503E+02  1.00867879E+01 -5.40007971E-01  7.88426571E+00
  3    3    1      F    9   --   1.30326491E+02  1.00658104E+01 -5.50364924E-01  7.88426551E+00
  4    4    2      F    9   --   1.30358504E+02  1.00867879E+01 -5.40007948E-01  7.88426572E+00
  5    5    3      F    9   --   1.06028084E+02  9.58690318E+00 -2.97832419E-03  7.64218698E+00
  6    6    4      F    9   --   1.06089603E+02  9.60287104E+00  2.07787355E-02  7.64214450E+00
  7    7    3      F    9   --   1.06028083E+02  9.58690309E+00 -2.97838442E-03  7.64218697E+00
  8    8    4      F    9   --   1.06089603E+02  9.60287100E+00  2.07787095E-02  7.64214449E+00
  9    9    5      F    9   --   9.91153011E+01  9.56099400E+00  2.02157787E-02  7.63910182E+00
  10   10   6      F    9   --   9.91331187E+01  9.57122795E+00  6.81388259E-03  7.63901983E+00
  11   11   5      F    9   --   9.91153002E+01  9.56099402E+00  2.02157995E-02  7.63910183E+00
  12   12   6      F    9   --   9.91331183E+01  9.57122795E+00  6.81391099E-03  7.63901983E+00
  13   13   7      Rb   37  --   1.79143146E+02  3.60111869E+01  6.74300189E-01  8.11021419E+00
  14   14   8      Rb   37  --   1.79135368E+02  3.60654286E+01  6.54290193E-01  8.11024579E+00
  15   15   7      Rb   37  --   1.79143147E+02  3.60111871E+01  6.74300137E-01  8.11021418E+00
  16   16   8      Rb   37  --   1.79135368E+02  3.60654287E+01  6.54290093E-01  8.11024577E+00
  17   17   9      Xe   54  --   2.05996053E+02  4.98643993E+01 -1.44485808E-01  6.72431815E+00
  18   18   10     Xe   54  --   2.05962761E+02  4.97704546E+01 -1.38561593E-01  6.72423767E+00
  19   19   9      Xe   54  --   2.05996055E+02  4.98643993E+01 -1.44485851E-01  6.72431820E+00
  20   20   10     Xe   54  --   2.05962761E+02  4.97704546E+01 -1.38561606E-01  6.72423774E+00
------------------------------------------------------------------------------------------------
  Sum                            2.88257686E+03  4.60372128E+02 -2.97237235E-12  1.52000000E+02
```

The error bar is the root of the sum of the squares of the two changes in each element's mean. It covers the settings and the choice between these two functionals, and not the choice of how to divide space.

| Element | First run (e) | Lighter settings (e) | HSE06 (e) | ± |
| --- | --- | --- | --- | --- |
| Rb | +0.884 | +0.883 | +0.890 | 0.007 |
| Xe | +1.233 | +1.235 | +1.276 | 0.041 |
| F | -0.706 | -0.706 | -0.722 | 0.016 |

Hirshfeld's rule divides space otherwise. It shares the density at each point among the atoms in proportion to their free, neutral densities, and usually gives smaller charges. Here it was applied to the smooth valence density of the first run.

```
* Integrated atomic properties
# Integrable properties 1 to 4
# Id   cp   ncp   Name  Z   mult     Volume            Pop             Lap          electrons
  1    1    1      F    9   --   8.03758597E+01  9.45370631E+00 -1.71499350E+00  7.44039571E+00
  2    2    2      F    9   --   8.03942133E+01  9.44902375E+00 -1.71468634E+00  7.44043173E+00
  3    3    1      F    9   --   8.03758597E+01  9.45370631E+00 -1.71499350E+00  7.44039571E+00
  4    4    2      F    9   --   8.03942133E+01  9.44902375E+00 -1.71468634E+00  7.44043173E+00
  5    5    3      F    9   --   7.54498592E+01  9.23501981E+00 -1.81480168E+00  7.19493120E+00
  6    6    4      F    9   --   7.54718736E+01  9.27462345E+00 -1.81554887E+00  7.19497852E+00
  7    7    3      F    9   --   7.54498592E+01  9.23501981E+00 -1.81480168E+00  7.19493120E+00
  8    8    4      F    9   --   7.54718736E+01  9.27462345E+00 -1.81554887E+00  7.19497852E+00
  9    9    5      F    9   --   7.72202054E+01  9.17350399E+00 -1.57024676E+00  7.24152816E+00
  10   10   6      F    9   --   7.72378418E+01  9.17508663E+00 -1.57004580E+00  7.24150743E+00
  11   11   5      F    9   --   7.72202054E+01  9.17350399E+00 -1.57024676E+00  7.24152816E+00
  12   12   6      F    9   --   7.72378418E+01  9.17508663E+00 -1.57004580E+00  7.24150743E+00
  13   13   7      Rb   37  --   2.51165926E+02  3.61848716E+01  2.36277815E+00  8.69982746E+00
  14   14   8      Rb   37  --   2.51200075E+02  3.65217395E+01  2.36262598E+00  8.69977923E+00
  15   15   7      Rb   37  --   2.51165926E+02  3.61848716E+01  2.36277815E+00  8.69982746E+00
  16   16   8      Rb   37  --   2.51200075E+02  3.65217395E+01  2.36262598E+00  8.69977923E+00
  17   17   9      Xe   54  --   2.36381617E+02  5.12766129E+01  2.73689140E+00  7.42329368E+00
  18   18   10     Xe   54  --   2.36390960E+02  5.12506241E+01  2.73802744E+00  7.42332472E+00
  19   19   9      Xe   54  --   2.36381617E+02  5.12766129E+01  2.73689140E+00  7.42329368E+00
  20   20   10     Xe   54  --   2.36390960E+02  5.12506241E+01  2.73802744E+00  7.42332472E+00
------------------------------------------------------------------------------------------------
  Sum                            2.88257686E+03  4.61989624E+02 -1.12008625E-10  1.51999996E+02
```

critic2 took 14.8 s, reading the grids included, with 16 threads (AMD EPYC).

| Element | Valence | Mean N | Hirshfeld charge (e) | Bader charge (e) |
| --- | --- | --- | --- | --- |
| Rb | 9 | 8.700 | +0.300 | +0.884 |
| Xe | 8 | 7.423 | +0.577 | +1.233 |
| F | 7 | 7.292 | -0.292 | -0.706 |

The nominal charges are oxidation states that were assumed with the composition, and not calculated, so they need not be this structure's. Against them the mean Bader charges are Rb +0.88 for +1 (88%), Xe +1.23 for +2 (62%) and F -0.71 for -1 (71%).

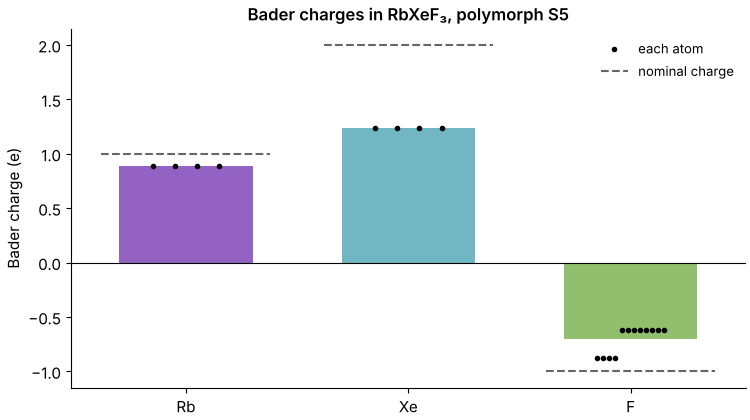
The Bader charge of each atom (dots) and each element's mean (bars), with the assumed nominal charges (dashed).

Neighbours are pairs with no third atom in the sphere that they span, and within 1.2 times either atom's nearest distance, with each distance scaled by the two covalent radii. A contact with under a fifth of the density of the densest one between the same elements is left out, as is one whose line dips twice. Along each pair's straight line the density of all electrons was interpolated, and its least value found. That lies close to the bond critical point of an unbent bond. It is low where closed shells touch, and higher where electrons are shared. Its place divides the distance into two radii.

| Pair | Distance (Å) | In the cell | Least density (e/Å³) | First radius (Å) | Second radius (Å) |
| --- | --- | --- | --- | --- | --- |
| Xe–F2 | 2.014 | 4 | 0.821 | 1.05 | 0.97 |
| Xe–F3 | 2.018 | 4 | 0.817 | 1.05 | 0.97 |
| Rb–F1 | 2.755 | 4 | 0.129 | 1.46 | 1.29 |
| Rb–F1 | 2.779 | 4 | 0.121 | 1.47 | 1.31 |
| Rb–F2 | 2.799 | 2 | 0.104 | 1.51 | 1.29 |
| Rb–F1 | 2.800 | 4 | 0.116 | 1.48 | 1.32 |
| Rb–F2 | 2.800 | 2 | 0.103 | 1.51 | 1.29 |
| Rb–F1 | 2.861 | 2 | 0.102 | 1.52 | 1.34 |
| Rb–F1 | 2.862 | 2 | 0.102 | 1.52 | 1.35 |
| Rb–F1 | 2.874 | 4 | 0.099 | 1.52 | 1.35 |
| Rb–Rb | 3.848 | 1 | 0.023 | 1.92 | 1.92 |
| Rb–Rb | 3.852 | 1 | 0.023 | 1.93 | 1.93 |
| Rb–Rb | 3.900 | 2 | 0.022 | 1.95 | 1.95 |
| Rb–Rb | 3.901 | 2 | 0.022 | 1.95 | 1.95 |
| Rb–Rb | 3.939 | 4 | 0.020 | 1.97 | 1.97 |
| Rb–Rb | 3.963 | 2 | 0.020 | 1.98 | 1.98 |
| Rb–Xe | 4.175 | 2 | 0.018 | 1.96 | 2.21 |
| Rb–Xe | 4.178 | 2 | 0.018 | 1.96 | 2.21 |

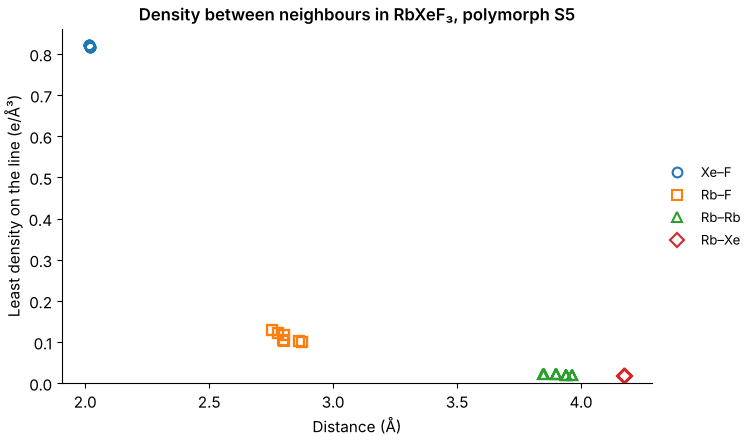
The least electron density on the straight line between each pair of neighbours, against their distance.

This is the density in e/Å³ along the densest contact of each pair of elements, against the share of the way from the first atom to the second.

| Share | Xe–F, 2.01 Å | Rb–F, 2.75 Å | Rb–Rb, 3.85 Å | Rb–Xe, 4.17 Å |
| --- | --- | --- | --- | --- |
| 0.15 | 44.4 | 11.3 | 3.17 | 2.62 |
| 0.20 | 26 | 3.56 | 1.58 | 1.24 |
| 0.25 | 11.2 | 2.09 | 0.728 | 0.515 |
| 0.30 | 4.61 | 1.26 | 0.304 | 0.197 |
| 0.35 | 2.17 | 0.708 | 0.125 | 0.0751 |
| 0.40 | 1.29 | 0.386 | 0.0545 | 0.0314 |
| 0.45 | 0.952 | 0.215 | 0.0294 | 0.0189 |
| 0.50 | 0.831 | 0.142 | 0.0233 | 0.0209 |
| 0.55 | 0.845 | 0.131 | 0.0294 | 0.037 |
| 0.60 | 1.01 | 0.18 | 0.0545 | 0.0778 |
| 0.65 | 1.38 | 0.311 | 0.125 | 0.169 |
| 0.70 | 2.09 | 0.597 | 0.304 | 0.36 |
| 0.75 | 3.33 | 1.25 | 0.728 | 0.726 |
| 0.80 | 5.38 | 2.65 | 1.58 | 1.4 |
| 0.85 | 8.32 | 5.56 | 3.17 | 3.98 |

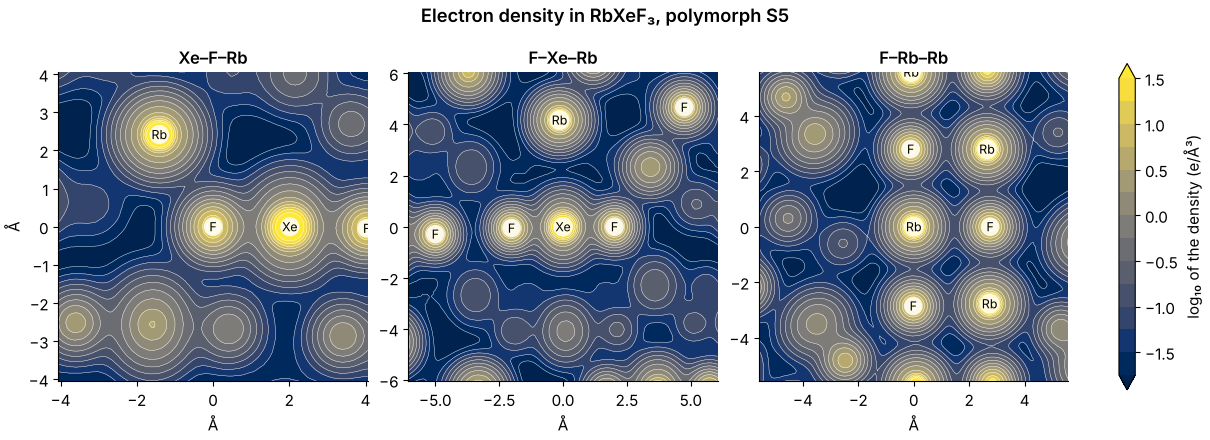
The density of all electrons in planes through Xe–F–Rb, F–Xe–Rb and F–Rb–Rb, with contours a quarter of a decade apart. Atoms within 0.35 Å of a plane are labelled.

The electron localisation function, ELF, is near 1 where electrons pair, 0.5 in a uniform gas, and near 0 between closed shells. It was found from the smooth valence orbitals on a grid of 24×50×80 points, so it is only qualitative near a nucleus, and means nothing inside the cores. These are its values along the same lines.

| Share | Xe–F | Rb–F | Rb–Rb | Rb–Xe |
| --- | --- | --- | --- | --- |
| 0.25 | 0.31 | 0.89 | 0.86 | 0.84 |
| 0.30 | 0.42 | 0.88 | 0.73 | 0.68 |
| 0.35 | 0.51 | 0.82 | 0.40 | 0.31 |
| 0.40 | 0.55 | 0.61 | 0.08 | 0.04 |
| 0.45 | 0.54 | 0.28 | 0.01 | 0.01 |
| 0.50 | 0.51 | 0.04 | 0.01 | 0.01 |
| 0.55 | 0.51 | 0.05 | 0.01 | 0.17 |
| 0.60 | 0.58 | 0.17 | 0.08 | 0.65 |
| 0.65 | 0.68 | 0.45 | 0.40 | 0.87 |
| 0.70 | 0.75 | 0.69 | 0.73 | 0.93 |
| 0.75 | 0.75 | 0.81 | 0.86 | 0.96 |

| Pair | Mean ELF where the density is least |
| --- | --- |
| Xe–F | 0.50 |
| Rb–F | 0.03 |
| Rb–Rb | 0.01 |
| Rb–Xe | 0.01 |

Its maxima above 0.6 that lie over 0.45 Å from every nucleus mark bonding pairs, lone pairs, or the closed outer shell of an anion or a cation. One this close to a heavy atom can lie inside its core. In a void with almost no density the function is unreliable. Those over 0.5 Å beyond the nearest atom's covalent radius aren't listed. This is the highest beside each site.

| Nearest site | ELF | Fractional position | Distance (Å) | Next nearest | Its distance (Å) |
| --- | --- | --- | --- | --- | --- |
| Xe | 0.96 | 0.542 0.420 0.425 | 0.94 | F3 | 2.15 |
| Rb | 0.90 | 0.583 0.120 0.062 | 0.79 | F1 | 2.34 |
| F2 | 0.87 | 0.875 0.920 0.738 | 0.56 | Xe | 2.20 |
| F3 | 0.86 | 0.375 0.840 0.538 | 0.55 | Xe | 2.22 |
| F1 | 0.84 | 0.375 0.360 0.125 | 0.56 | Rb | 2.41 |

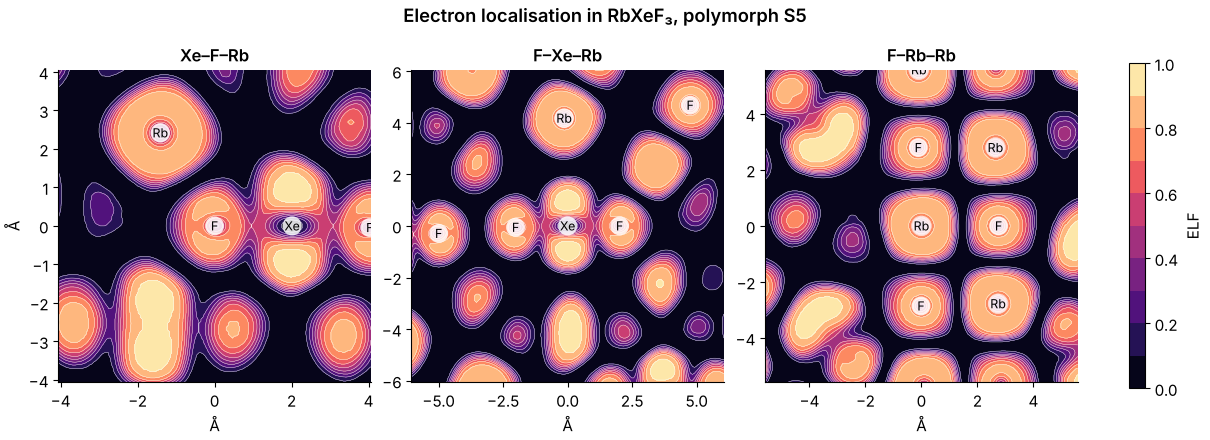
The electron localisation function of the valence electrons in planes through Xe–F–Rb, F–Xe–Rb and F–Rb–Rb. Atoms within 0.35 Å of a plane are labelled, and values inside their cores mean nothing. Any specks or ragged edges where the density is low are numerical noise.

VASP averages an electron's electrostatic energy in the smooth density over a small sphere round each nucleus. Between atoms of one element, a lower energy tends to bind the core electrons more tightly. It isn't a core level, which also feels exchange and correlation, and the true shape of the atom's own shells inside its sphere. So calculated core levels can split by more or less. These are VASP's values in eV, with the atoms in order of atomic number.

```
 average (electrostatic) potential at core
       1-118.4391       2-118.4382       3-118.4391       4-118.4382       5-122.5919
       6-122.5917       7-122.5919       8-122.5917       9-122.5606      10-122.5605
      11-122.5606      12-122.5605      13 -58.2873      14 -58.2858      15 -58.2873
      16 -58.2858      17 -63.5973      18 -63.5972      19 -63.5973      20 -63.5972
```

| Site | Energy at the core (eV) | Below the element's mean (eV) | Madelung potential of the Bader charges (V) | Of the nominal charges (V) |
| --- | --- | --- | --- | --- |
| Rb | -58.287 | 0.00 | -8.33 | -10.06 |
| Xe | -63.597 | 0.00 | -10.57 | -16.88 |
| F1 | -118.439 | -2.76 | +7.03 | +7.52 |
| F2 | -122.592 | +1.39 | +6.52 | +10.53 |
| F3 | -122.561 | +1.36 | +6.37 | +10.57 |

The Madelung potentials are Ewald sums over point charges at the other nuclei. A higher one binds electrons more tightly, but it leaves out the atom's own charge and the shapes of its neighbours, so it need not follow small shifts. Their energy, E = ½ Σ qV, is -3.46 eV per atom with the Bader charges and -7.24 with the nominal ones.

## Thermal conductivity of the lattice of polymorph S5

The phonons here are calculated in the learned interatomic potential that was used for the structure search.

Phonons carry heat in two ways. Each mode travels as a particle until it is scattered, which gives κ = Σ c·v·v·τ/V from its heat capacity c, group velocity v and lifetime τ. Where branches lie closer together than their widths, heat also passes between them like a wave. That second part, the coherence, comes from the terms of the Green–Kubo formula that join two different branches at one wave vector, each weighted by a Lorentzian of their difference in frequency with the sum of their widths. It is negligible in simple crystals, but its share grows with temperature, and it can dominate in large or soft cells. Both need the modes' widths, and so the cubic part of the energy.

### Polymorph S5

The structure (20 atoms in the primitive cell) is at rest in the potential, and its harmonic constants come from a supercell of 1640 atoms.

#### How anharmonic it is

Six supercells were drawn at each temperature from the harmonic phonons' own distribution of displacements, with zero-point motion and without modes under 0.3 THz. The measure is the rms of the force that the harmonic constants miss, over the rms of the whole force. The test's supercell is smaller than the phonons', and has harmonic constants of its own. Perturbation theory is taken here to be rough where that passes 0.4.

| T (K) | All atoms | F | Rb | Xe |
| --- | --- | --- | --- | --- |
| 100 | 0.200 | 0.208 | 0.266 | 0.182 |
| 300 | 0.310 | 0.346 | 0.397 | 0.237 |
| 600 | 0.523 | 0.592 | 0.600 | 0.339 |

#### Third-order force constants

Each atom of the primitive cell was moved by ±0.03 Å along each axis, together with each atom within 6.04 Å of it, in a supercell of 120 atoms. That took 27,504 supercells. From the force F on a third atom, Φ = −[F(+,+) − F(+,−) − F(−,+) + F(−,−)]/(4h²), where h is the step. The constants were kept for the 14,300 ordered sets of three atoms, the first in the primitive cell, that all lie within that range of one another. They should not depend on the order of the three, and averaging over the orders changed them by 0.41%. They should also sum to zero over any one atom, since moving the whole crystal costs nothing. The cut-off breaks that rule slightly, and restoring it changed them by 0.83%.

#### Widths

A mode decays into two others, or merges with one, at a rate given by the golden rule, and its width is that rate over 2π. The sum runs over a mesh of 312 wave vectors, of which 158 are distinct, with tetrahedra for the conservation of energy. Natural isotopes add a width that doesn't depend on temperature. Widths here are full widths in THz, and a lifetime is τ = 1/(2π × width). These are the optical modes at Γ. The rule fails for a mode that is wider than its frequency, and overstates the isotopes' width in a flat branch. No separate long-range electric term is added to the phonons, so the splitting of longitudinal from transverse optical modes is missing at Γ and rough near it.

| Mode | THz | Width at 100 K | 300 K | 600 K | From isotopes | Lifetime at 300 K (ps) |
| --- | --- | --- | --- | --- | --- | --- |
| 5 | 0.84 | 0.0041 | 0.0135 | 0.0272 | 0.0000 | 11.8 |
| 6 | 0.94 | 0.0531 | 0.1768 | 0.3573 | 0.0001 | 0.900 |
| 7 | 1.15 | 0.0105 | 0.0347 | 0.0701 | 0.0001 | 4.57 |
| 8 | 1.31 | 0.0084 | 0.0278 | 0.0561 | 0.0001 | 5.72 |
| 9 | 1.32 | 0.0296 | 0.1051 | 0.2140 | 0.0002 | 1.51 |
| 10 | 1.37 | 0.0215 | 0.0725 | 0.1469 | 0.0002 | 2.19 |
| 11 | 1.57 | 0.0063 | 0.0211 | 0.0427 | 0.0001 | 7.51 |
| 12 | 1.73 | 0.0380 | 0.1287 | 0.2609 | 0.0005 | 1.23 |
| 13 | 1.89 | 0.0496 | 0.1646 | 0.3326 | 0.0006 | 0.964 |
| 14 | 1.98 | 0.0429 | 0.1357 | 0.2730 | 0.0003 | 1.17 |
| 15 | 2.01 | 0.0577 | 0.2094 | 0.4277 | 0.0005 | 0.758 |
| 16 | 2.03 | 0.0274 | 0.0948 | 0.1927 | 0.0003 | 1.67 |
| 17 | 2.04 | 0.0574 | 0.2315 | 0.4781 | 0.0005 | 0.686 |
| 18 | 2.15 | 0.0599 | 0.2085 | 0.4241 | 0.0006 | 0.761 |
| 19 | 2.28 | 0.0602 | 0.1945 | 0.3921 | 0.0001 | 0.818 |
| 20 | 2.30 | 0.0373 | 0.1212 | 0.2445 | 0.0003 | 1.31 |
| 21 | 2.69 | 0.1114 | 0.3533 | 0.7112 | 0.0000 | 0.450 |
| 22 | 2.78 | 0.0933 | 0.2838 | 0.5686 | 0.0003 | 0.560 |
| 23 | 2.81 | 0.0760 | 0.2389 | 0.4805 | 0.0004 | 0.665 |
| 24 | 3.20 | 0.0943 | 0.3025 | 0.6099 | 0.0002 | 0.526 |
| 25 | 3.28 | 0.0756 | 0.2406 | 0.4846 | 0.0004 | 0.660 |
| 26 | 3.29 | 0.0511 | 0.1630 | 0.3284 | 0.0004 | 0.974 |
| 27 | 3.34 | 0.0505 | 0.1650 | 0.3332 | 0.0002 | 0.964 |
| 28 | 3.38 | 0.0982 | 0.3112 | 0.6266 | 0.0000 | 0.511 |
| 29 | 3.82 | 0.1514 | 0.4568 | 0.9150 | 0.0000 | 0.348 |
| 30 | 4.08 | 0.1482 | 0.4530 | 0.9088 | 0.0000 | 0.351 |
| 31 | 4.39 | 0.1850 | 0.5806 | 1.1680 | 0.0000 | 0.274 |
| 32 | 4.47 | 0.1603 | 0.5114 | 1.0305 | 0.0000 | 0.311 |
| 33 | 4.53 | 0.1429 | 0.4841 | 0.9814 | 0.0005 | 0.328 |
| 34 | 4.56 | 0.1709 | 0.5191 | 1.0410 | 0.0000 | 0.307 |
| 35 | 4.58 | 0.0698 | 0.2215 | 0.4460 | 0.0005 | 0.717 |
| 36 | 4.66 | 0.0895 | 0.3008 | 0.6094 | 0.0001 | 0.529 |
| 37 | 4.67 | 0.1783 | 0.6132 | 1.2446 | 0.0001 | 0.260 |
| 38 | 4.69 | 0.2396 | 0.7077 | 1.4149 | 0.0000 | 0.225 |
| 39 | 4.95 | 0.1775 | 0.5909 | 1.1957 | 0.0000 | 0.269 |
| 40 | 5.05 | 0.1775 | 0.5690 | 1.1473 | 0.0001 | 0.280 |
| 41 | 5.27 | 0.0709 | 0.2074 | 0.4140 | 0.0000 | 0.767 |
| 42 | 5.49 | 0.1386 | 0.3931 | 0.7821 | 0.0000 | 0.405 |
| 43 | 6.30 | 0.0278 | 0.0766 | 0.1520 | 0.0001 | 2.07 |
| 44 | 6.56 | 0.0320 | 0.0874 | 0.1730 | 0.0005 | 1.81 |
| 45 | 6.93 | 0.0818 | 0.2118 | 0.4169 | 0.0006 | 0.749 |
| 46 | 6.95 | 0.5085 | 1.3196 | 2.5982 | 0.0000 | 0.121 |
| 47 | 6.95 | 0.0635 | 0.1645 | 0.3239 | 0.0003 | 0.966 |
| 48 | 6.98 | 0.5508 | 1.4265 | 2.8081 | 0.0000 | 0.112 |
| 49 | 7.18 | 0.0819 | 0.2082 | 0.4091 | 0.0002 | 0.764 |
| 50 | 7.23 | 0.2368 | 0.5941 | 1.1654 | 0.0001 | 0.268 |
| 51 | 7.54 | 0.1522 | 0.3861 | 0.7595 | 0.0003 | 0.412 |
| 52 | 7.70 | 0.0955 | 0.2490 | 0.4923 | 0.0006 | 0.638 |
| 53 | 14.94 | 0.0043 | 0.0131 | 0.0265 | 0.0037 | 9.44 |
| 54 | 15.20 | 0.0157 | 0.0349 | 0.0672 | 0.0006 | 4.48 |
| 55 | 15.38 | 0.0029 | 0.0087 | 0.0174 | 0.0005 | 17.3 |
| 56 | 15.39 | 0.0034 | 0.0093 | 0.0186 | 0.0002 | 16.7 |
| 57 | 15.79 | 0.0031 | 0.0093 | 0.0185 | 0.0023 | 13.8 |
| 58 | 15.80 | 0.0068 | 0.0194 | 0.0385 | 0.0005 | 7.99 |
| 59 | 15.88 | 0.0026 | 0.0075 | 0.0150 | 0.0033 | 14.7 |
| 60 | 16.23 | 0.0051 | 0.0138 | 0.0272 | 0.0013 | 10.5 |

Over the whole mesh at 300 K, with the branches numbered by frequency and the means weighted by heat capacity:

| Branch | Mean THz | Heat capacity (kJ/(m³ K)) | Mean speed (km/s) | Mean width (THz) | Particle conductivity (mW/(m K)) |
| --- | --- | --- | --- | --- | --- |
| 1 | 0.73 | 31.3 | 0.965 | 0.0622 | 48.2 |
| 2 | 0.90 | 31.5 | 0.859 | 0.0643 | 48.4 |
| 3 | 1.06 | 31.8 | 0.923 | 0.0693 | 52.9 |
| 4 | 1.15 | 31.7 | 0.863 | 0.0765 | 51.3 |
| 5 | 1.29 | 31.8 | 0.798 | 0.0940 | 20.6 |
| 6 | 1.38 | 31.8 | 0.730 | 0.0981 | 14.7 |
| 7 | 1.48 | 31.8 | 0.794 | 0.1008 | 16.6 |
| 8 | 1.57 | 31.8 | 0.718 | 0.1008 | 12.5 |
| 9 | 1.66 | 31.7 | 0.707 | 0.1089 | 11.5 |
| 10 | 1.73 | 31.7 | 0.719 | 0.1072 | 13.7 |
| 11 | 1.85 | 31.7 | 0.635 | 0.1143 | 7.5 |
| 12 | 1.92 | 31.7 | 0.629 | 0.1211 | 7.1 |
| 13 | 2.00 | 31.7 | 0.691 | 0.1324 | 8.7 |
| 14 | 2.06 | 31.6 | 0.693 | 0.1301 | 8.7 |
| 15 | 2.14 | 31.6 | 0.649 | 0.1319 | 7.7 |
| 16 | 2.19 | 31.6 | 0.696 | 0.1569 | 7.3 |
| 17 | 2.28 | 31.6 | 0.625 | 0.1679 | 5.1 |
| 18 | 2.35 | 31.6 | 0.768 | 0.1660 | 10.9 |
| 19 | 2.49 | 31.5 | 0.662 | 0.1868 | 5.3 |
| 20 | 2.55 | 31.5 | 0.584 | 0.2158 | 4.0 |
| 21 | 2.73 | 31.4 | 0.647 | 0.2103 | 5.1 |
| 22 | 2.81 | 31.4 | 0.702 | 0.2268 | 5.3 |
| 23 | 2.93 | 31.4 | 0.658 | 0.2700 | 3.9 |
| 24 | 3.05 | 31.3 | 0.574 | 0.2456 | 2.9 |
| 25 | 3.13 | 31.3 | 0.501 | 0.2481 | 2.5 |
| 26 | 3.21 | 31.2 | 0.361 | 0.2735 | 1.0 |
| 27 | 3.29 | 31.2 | 0.268 | 0.3626 | 0.4 |
| 28 | 3.37 | 31.2 | 0.273 | 0.4164 | 0.3 |
| 29 | 3.93 | 30.9 | 0.402 | 0.4605 | 0.7 |
| 30 | 4.06 | 30.8 | 0.497 | 0.4902 | 1.0 |
| 31 | 4.24 | 30.7 | 0.507 | 0.5631 | 0.9 |
| 32 | 4.34 | 30.7 | 0.442 | 0.5564 | 0.7 |
| 33 | 4.50 | 30.6 | 0.143 | 0.2837 | 0.1 |
| 34 | 4.53 | 30.6 | 0.168 | 0.2887 | 0.2 |
| 35 | 4.57 | 30.6 | 0.218 | 0.3069 | 0.3 |
| 36 | 4.61 | 30.5 | 0.249 | 0.3526 | 0.4 |
| 37 | 4.76 | 30.4 | 0.345 | 0.4926 | 0.5 |
| 38 | 4.80 | 30.4 | 0.375 | 0.4804 | 0.5 |
| 39 | 4.98 | 30.3 | 0.399 | 0.5243 | 0.7 |
| 40 | 5.05 | 30.3 | 0.438 | 0.5355 | 0.7 |
| 41 | 5.79 | 29.7 | 1.205 | 0.5418 | 6.1 |
| 42 | 6.01 | 29.6 | 1.387 | 0.5786 | 8.1 |
| 43 | 6.43 | 29.3 | 1.043 | 0.6786 | 3.4 |
| 44 | 6.60 | 29.1 | 0.914 | 0.6002 | 2.9 |
| 45 | 6.75 | 29.0 | 0.720 | 0.6312 | 1.8 |
| 46 | 6.86 | 28.9 | 0.696 | 0.4610 | 2.4 |
| 47 | 6.98 | 28.8 | 0.573 | 0.5111 | 1.8 |
| 48 | 7.05 | 28.8 | 0.609 | 0.4475 | 2.6 |
| 49 | 7.37 | 28.5 | 0.459 | 0.4121 | 1.1 |
| 50 | 7.46 | 28.4 | 0.405 | 0.3931 | 1.5 |
| 51 | 7.65 | 28.2 | 0.424 | 0.3219 | 1.2 |
| 52 | 7.70 | 28.2 | 0.285 | 0.3315 | 0.5 |
| 53 | 14.95 | 20.2 | 0.606 | 0.0283 | 28.1 |
| 54 | 15.14 | 20.0 | 0.466 | 0.0253 | 15.7 |
| 55 | 15.29 | 19.8 | 0.250 | 0.0377 | 3.4 |
| 56 | 15.41 | 19.7 | 0.487 | 0.0277 | 33.4 |
| 57 | 15.57 | 19.5 | 0.536 | 0.0111 | 43.0 |
| 58 | 15.67 | 19.4 | 0.442 | 0.0127 | 26.9 |
| 59 | 15.93 | 19.1 | 1.127 | 0.0244 | 77.2 |
| 60 | 16.06 | 18.9 | 1.200 | 0.0256 | 71.6 |

The heat capacity comes to 1.75 MJ/(m³ K), and the last column to 0.724 W/(m K). The mean mode moves at 0.61 km/s and has a width of 0.28 THz, against a mean spacing between branches of 17.21/60 = 0.29 THz. Weighted by the particle conductivity, the median speed is 1.37 km/s, the median lifetime 4.5 ps and the median mean free path 7.2 nm.

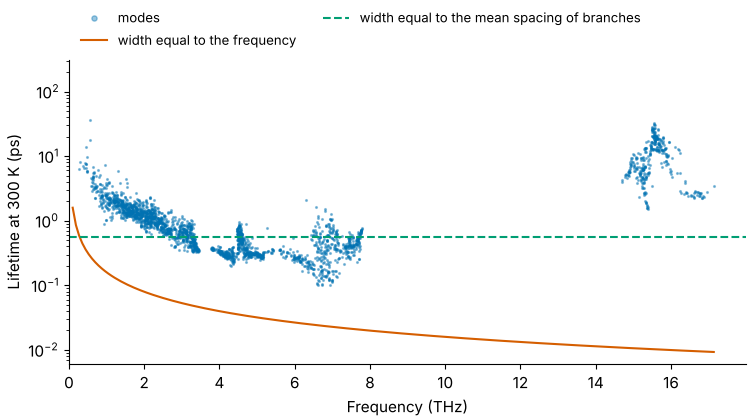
The lifetimes at 300 K of 2,500 modes of S5, picked at random from the mesh's distinct wave vectors. Modes below the dashed line overlap their neighbours, as do some above it where branches crowd. Below the solid line a mode would hardly oscillate, and none of those drawn lies there.

#### The conductivity

Conductivities are in W/(m K). x, y and z are the Cartesian axes in which the conventional cell's unit vectors are a = (0.004, 0.019, 1.000), b = (−1.000, 0.000, 0.003), c = (0.000, −1.000, 0.000).

| T (K) | xx | yy | zz | yz | xz | xy | Mean as particles | Mean between branches | Mean in total | Width ÷ frequency, capped at 100%, mean by heat capacity |
| --- | --- | --- | --- | --- | --- | --- | --- | --- | --- | --- |
| 50 | 3.382 | 4.255 | 1.394 | −0.427 | 0.058 | −0.053 | 2.884 | 0.126 | 3.010 | 1.0% |
| 100 | 1.636 | 2.247 | 0.718 | −0.246 | 0.023 | −0.023 | 1.333 | 0.200 | 1.534 | 2.5% |
| 150 | 1.285 | 1.821 | 0.580 | −0.221 | 0.017 | −0.018 | 0.996 | 0.233 | 1.229 | 3.8% |
| 200 | 1.170 | 1.672 | 0.529 | −0.219 | 0.016 | −0.016 | 0.873 | 0.251 | 1.124 | 5.0% |
| 300 | 1.025 | 1.476 | 0.476 | −0.214 | 0.014 | −0.014 | 0.724 | 0.268 | 0.992 | 7.3% |
| 400 | 0.901 | 1.313 | 0.440 | −0.205 | 0.012 | −0.012 | 0.607 | 0.277 | 0.885 | 9.6% |
| 500 | 0.799 | 1.184 | 0.414 | −0.197 | 0.010 | −0.011 | 0.517 | 0.282 | 0.799 | 11.9% |
| 600 | 0.719 | 1.085 | 0.395 | −0.192 | 0.009 | −0.010 | 0.447 | 0.286 | 0.733 | 14.2% |
| 750 | 0.627 | 0.974 | 0.375 | −0.186 | 0.008 | −0.009 | 0.370 | 0.289 | 0.659 | 17.6% |
| 900 | 0.560 | 0.895 | 0.362 | −0.184 | 0.007 | −0.008 | 0.314 | 0.291 | 0.605 | 21.1% |

At 300 K the principal values are 0.432, 1.02 and 1.52, and the terms between branches give 27% of the mean. From 300 to 600 K the mean goes as T to the power −0.44, where particles with a classical heat capacity would give −1. The value at 50 K hangs on few modes, and is the least sure.

With the heat capacity C, the mean conductivity gives the diffusivity κ/C, which sets how fast a change of temperature spreads, and the effusivity √(κC), which sets how much heat a surface takes up.

| T (K) | κ (W/(m K)) | C (MJ/(m³ K)) | Diffusivity (mm²/s) | Effusivity (W √s/(m² K)) |
| --- | --- | --- | --- | --- |
| 100 | 1.53 | 1.25 | 1.23 | 1380 |
| 300 | 0.992 | 1.75 | 0.566 | 1320 |
| 600 | 0.733 | 1.87 | 0.392 | 1170 |

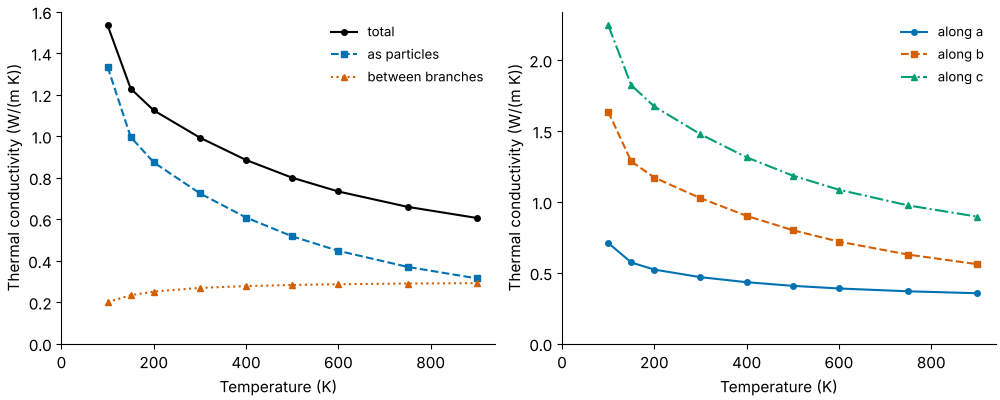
The lattice's thermal conductivity of S5, from the first run (on a mesh, with Lorentzian lines), as the mean over directions with its two parts (left), and in total along the conventional cell's axes (right).

#### Which phonons carry it

| Frequency (THz) | Particle conductivity at 300 K (mW/(m K)) |
| --- | --- |
| 0.00 to 0.86 | 154.3 |
| 0.86 to 1.72 | 132.1 |
| 1.72 to 2.58 | 75.7 |
| 2.58 to 3.44 | 22.2 |
| 3.44 to 4.30 | 2.8 |
| 4.30 to 5.16 | 4.1 |
| 5.16 to 6.02 | 10.5 |
| 6.02 to 6.88 | 13.5 |
| 6.88 to 7.74 | 9.4 |
| 7.74 to 8.60 | 0.1 |
| 8.60 to 9.46 | 0.0 |
| 9.46 to 10.33 | 0.0 |
| 10.33 to 11.19 | 0.0 |
| 11.19 to 12.05 | 0.0 |
| 12.05 to 12.91 | 0.0 |
| 12.91 to 13.77 | 0.0 |
| 13.77 to 14.63 | 0.0 |
| 14.63 to 15.49 | 66.5 |
| 15.49 to 16.35 | 195.8 |
| 16.35 to 17.21 | 37.0 |

| Mean free path up to (nm) | Share of the particle conductivity |
| --- | --- |
| 0.12 | 0.3% |
| 0.24 | 1.7% |
| 0.48 | 4.7% |
| 0.96 | 12.0% |
| 1.9 | 22.5% |
| 3.9 | 34.9% |
| 7.7 | 52.2% |
| 15 | 76.7% |
| 31 | 94.9% |
| 62 | 98.5% |

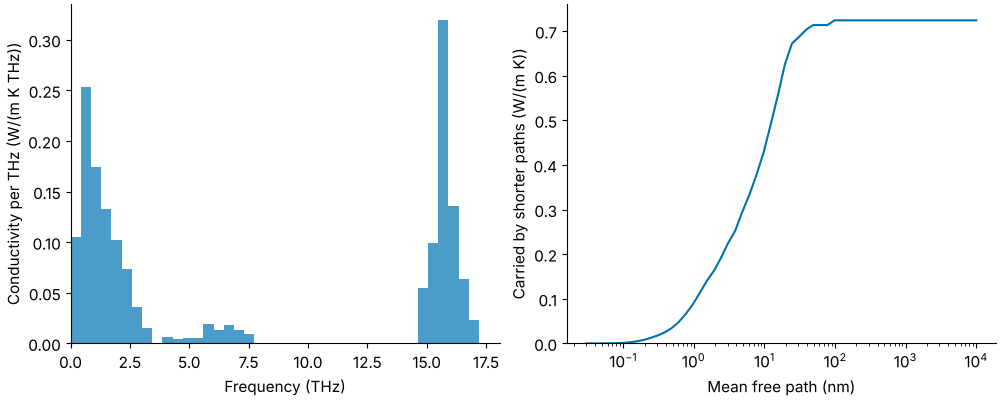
Which phonons of S5 carry the particle part of the conductivity at 300 K, by frequency (left) and accumulated over mean free path (right). Half of it comes from under 2.6 THz, and half from paths shorter than 7.2 nm.

Walls a distance L apart add a rate of about v/L to each mode. This is the mean conductivity with them, taking the terms between branches as unchanged, beside that of an isotopically pure crystal.

| T (K) | Large crystal | L = 10 nm | L = 30 nm | L = 100 nm | L = 1,000 nm | No isotopes |
| --- | --- | --- | --- | --- | --- | --- |
| 100 | 1.53 | 0.818 | 1.08 | 1.31 | 1.50 | 1.55 |
| 300 | 0.992 | 0.704 | 0.837 | 0.930 | 0.985 | 1.04 |
| 600 | 0.733 | 0.597 | 0.668 | 0.709 | 0.730 | 0.751 |

#### Convergence

At 300 K, as means over directions in W/(m K):

| Run | Wave vectors | Range of the constants (Å) | As particles | Between branches | Total |
| --- | --- | --- | --- | --- | --- |
| Main | 312 | 6.04 | 0.724 | 0.268 | 0.992 |
| Coarser mesh | 135 | 6.04 | 0.742 | 0.251 | 0.993 |
| Coarser mesh and shorter range | 135 | 4.95 | 0.775 | 0.251 | 1.026 |

The potential was tested against r²SCAN+rVV10 in a cell of 20 atoms of S5, at rest and with every atom moved at random by about 0.06 Å along each axis, one way and then the opposite way. The part of the forces that changes sign is harmonic, and the part that keeps its sign is anharmonic.

| Part | DFT's rms force (eV/Å) | The potential's over DFT's, by least squares | Rms miss |
| --- | --- | --- | --- |
| Harmonic | 0.4202 | 0.98 | 6% |
| Anharmonic | 0.0589 | 0.92 | 10% |

The runs' differences give an error bar on the mean at 300 K. Where the finer mesh gives more, what a mesh misses is taken to go as its spacing. The particle part goes as the harmonic constants to the power 3.5, over the square of the cubic ones, and the coherence roughly as the root of the harmonic ones. Scaling each set to match DFT's forces gives the last two rows.

| Source | Arithmetic | Change (W/(m K)) |
| --- | --- | --- |
| Mesh | 0.993 − 0.992 | 0.001 |
| Range of the constants | 1.026 − 0.993 | 0.033 |
| The potential against DFT, in the particle part | 0.724 × (0.92²/0.98^3.5 − 1) | −0.066 |
| The potential against DFT, in the coherence | 0.268 × (1/√0.98 − 1) | 0.003 |

The root of the sum of their squares is 0.074 W/(m K).

A finite mesh misses the longest sound waves, and relaxation times treat collisions that keep the crystal momentum as if they resisted the flow. Both tend to make the value too low, and leaving out four-phonon scattering and defects makes it too high.

### The polymorph's values

At 300 K the mean is 0.99 ± 0.07 W/(m K). That bar is the mean's alone, and covers the mesh and the range of the third-order constants, and the potential's difference from DFT. It doesn't cover the harmonic supercell's size, four-phonon scattering, the shift of frequencies with temperature or defects, which may matter more.

At 300 K S5 conducts 0.468, 1.03 and 1.48 W/(m K) along its conventional axes a, b and c. Half of its particle part comes from mean free paths under 7.2 nm, and grains of 30 nm would bring the mean down to 0.837 W/(m K).

A screw axis or glide plane pairs bands on the zone's faces. Where the mesh has points there, their heat can be counted as coherence, so that share may be too high and the particle part too low. The total is hardly affected, but the figures for grains and free paths rest on the particle part. The formula for the coherence counts beating within one layer, chain or molecular unit as flow, even where no force joins that unit to the next. So it can overstate the conductivity across weak bonds, and with it the mean, which the bar doesn't cover. As relaxed in the potential, S5 has only the symmetry P-1 within the tolerance used, so tensors' entries that DFT's P2_1/c forbids, and small differences between its equal sites, shouldn't be trusted. With the force constants interpolated between the supercell's own wave vectors, S5 has imaginary modes down to 0.15i THz, which are left out of any sum that meets them. At q = (1/2, 0, 0) in the conventional cell's reciprocal axes, interpolation gives 0.15i THz, and a supercell that holds that wave vector gives 0.16i THz. So the potential has a weak instability there, and values that hang on the lowest modes are unsure. In S5 52% of the rms force at 600 K isn't harmonic, so its values at that temperature and above are rough. No separate long-range electric term is added to the phonons, so the splitting of longitudinal from transverse optical modes is missing at Γ and rough near it. The values are for a perfect crystal, and assume that the phase survives at each temperature.



Further known sources of error: the mesh of k-points or wave vectors.

## Inelastic neutron scattering of polymorph S5

The phonons here are calculated in the learned interatomic potential that was used for the structure search.

A neutron that creates a phonon loses that phonon's energy, so the scattering at each momentum transfer Q maps the spectrum. For one mode of angular frequency ω and eigenvector e, the strength is |Σ b·exp(−Q·U·Q/2)·(Q·e)/√m|²·(n + 1)·ħ/(2ω). Σ runs over the primitive cell's N atoms, b is the natural element's coherent scattering length in pymatgen's table, U the atom's mean square displacement, m its mass and n the mode's occupation. The dynamical matrix is taken at Q with the atoms' positions in its phases, so e already holds the phase factor through which the atoms interfere. S(Q, E) is the sum of the strengths in an energy bin, averaged over the directions of Q, and divided by N and by the bin's width. Modes under 0.1 THz are left out.

### Polymorph S5

The phonons are the learned potential's, from a supercell of 1640 atoms. In each of 40 shells of Q, 0.25 1/Å thick, 100 vectors were drawn at random. The table gives S(Q, E) in thousandths of fm² per meV and atom, averaged over ranges of Q in 1/Å. Empty rows are skipped. Below the optical modes the scattering comes from few of the vectors, and is the least sure. Warming fills the low modes, but its thermal factor also weakens every one-phonon line, so the warm spectrum can lie under the cold one at high energies.

| Energy (meV) | 20 K, Q 0 to 2 | 20 K, Q 2 to 4 | 20 K, Q 4 to 6 | 20 K, Q 6 to 8 | 20 K, Q 8 to 10 | 300 K, Q 2 to 10 |
| --- | --- | --- | --- | --- | --- | --- |
| 0.0 to 1.9 | 5.2 | 32.6 | 151.8 | 140.1 | 236.6 | 466.3 |
| 1.9 to 3.7 | 4.6 | 58.1 | 133.9 | 242.5 | 328.3 | 402.0 |
| 3.7 to 5.6 | 7.2 | 82.0 | 224.6 | 397.8 | 510.7 | 462.6 |
| 5.6 to 7.4 | 6.3 | 82.2 | 197.3 | 385.0 | 470.6 | 355.7 |
| 7.4 to 9.3 | 7.4 | 76.0 | 199.3 | 332.7 | 436.7 | 284.3 |
| 9.3 to 11.1 | 6.2 | 55.2 | 142.3 | 256.2 | 321.9 | 172.1 |
| 11.1 to 13.0 | 5.7 | 48.3 | 121.7 | 214.5 | 257.8 | 116.3 |
| 13.0 to 14.8 | 8.5 | 52.5 | 133.1 | 206.6 | 275.5 | 98.4 |
| 14.8 to 16.7 | 2.9 | 16.0 | 39.4 | 68.7 | 88.6 | 26.4 |
| 16.7 to 18.5 | 6.7 | 40.6 | 107.1 | 179.7 | 208.9 | 68.8 |
| 18.5 to 20.4 | 15.8 | 83.9 | 180.4 | 313.8 | 426.0 | 145.0 |
| 20.4 to 22.2 | 4.6 | 24.9 | 57.9 | 100.5 | 132.0 | 49.7 |
| 22.2 to 24.1 | 0.9 | 6.1 | 16.0 | 24.0 | 32.9 | 11.5 |
| 24.1 to 25.9 | 1.9 | 12.5 | 33.9 | 53.7 | 71.4 | 22.7 |
| 25.9 to 27.8 | 2.7 | 20.1 | 54.5 | 81.8 | 115.6 | 29.0 |
| 27.8 to 29.6 | 4.0 | 29.4 | 68.3 | 119.2 | 162.1 | 34.3 |
| 29.6 to 31.5 | 3.5 | 21.5 | 45.8 | 79.4 | 110.4 | 21.4 |
| 31.5 to 33.3 | 2.5 | 13.4 | 27.2 | 48.8 | 70.0 | 12.6 |
| 59.2 to 61.1 | 0.0 | 0.1 | 0.3 | 0.3 | 0.3 | 0.1 |
| 61.1 to 62.9 | 1.0 | 6.4 | 17.5 | 25.6 | 40.4 | 7.1 |
| 62.9 to 64.8 | 2.7 | 15.6 | 43.6 | 65.5 | 103.9 | 17.6 |
| 64.8 to 66.6 | 1.0 | 5.6 | 13.6 | 22.9 | 31.1 | 5.7 |
| 66.6 to 68.5 | 0.2 | 1.6 | 3.2 | 5.2 | 11.8 | 1.6 |
| 68.5 to 70.3 | 0.2 | 0.9 | 1.6 | 2.3 | 5.1 | 0.7 |
| 70.3 to 72.2 | 0.0 | 0.0 | 0.1 | 0.1 | 0.4 | 0.0 |

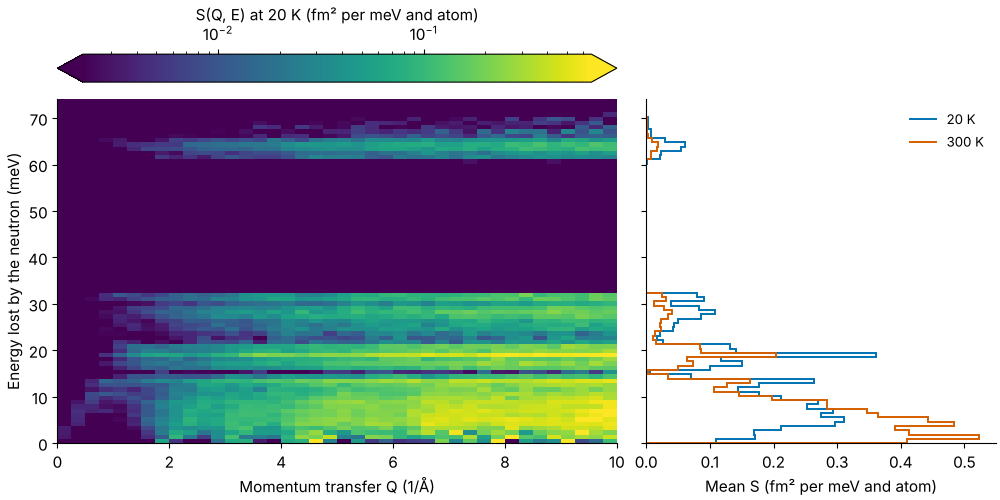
The coherent one-phonon scattering by a powder of S5 at 20 K (left, on a logarithmic scale), and its mean over Q from 2 to 10 1/Å at two temperatures (right). The speckle comes from sampling 100 vectors in each shell of Q.

These are the peaks of the mean spectrum at 20 K. A peak is a bin, 0.93 meV wide, that stands over three combined standard errors above the dip between it and any higher one. The search starts after the first bin that lies wholly above 0.1 THz, and at most the ten highest are listed.

| Energy (meV) | THz | S (fm² per meV and atom) | Standard error of S over ten batches of directions |
| --- | --- | --- | --- |
| 5.1 | 1.23 | 0.3114 | ±0.0128 |
| 13.4 | 3.25 | 0.2631 | ±0.0067 |
| 17.1 | 4.14 | 0.1507 | ±0.0050 |
| 19.0 | 4.59 | 0.3611 | ±0.0080 |
| 28.2 | 6.83 | 0.1073 | ±0.0035 |
| 31.0 | 7.50 | 0.0900 | ±0.0035 |
| 64.3 | 15.56 | 0.0602 | ±0.0014 |

### Limits

As a test, six supercells were drawn from the harmonic phonons' own distribution of displacements, with zero-point motion. This is the rms force that the harmonic constants miss in them, as a share of the whole, at the first of 100, 300 and 600 K where it passes 40%. The test's supercell is smaller than the phonons', and has harmonic constants of its own. A large share need not shift an element's mean frequency much.

| T (K) | All atoms of S5 | F | Rb | Xe |
| --- | --- | --- | --- | --- |
| 600 | 52% | 59% | 60% | 34% |

The bars cover the sampling alone. Incoherent scattering, absorption, scattering by several phonons and the modes' widths are left out, as is which Q and E an instrument can reach. As relaxed in the potential, S5 has only the symmetry P-1 within the tolerance used, so tensors' entries that DFT's P2_1/c forbids, and small differences between its equal sites, shouldn't be trusted. With the force constants interpolated between the supercell's own wave vectors, S5 has imaginary modes down to 0.15i THz, which are left out of any sum that meets them. At q = (1/2, 0, 0) in the conventional cell's reciprocal axes, interpolation gives 0.15i THz, and a supercell that holds that wave vector gives 0.16i THz. So the potential has a weak instability there, and values that hang on the lowest modes are unsure. In S5 52% of the rms force at 600 K isn't harmonic, so its values at that temperature and above are rough. No separate long-range electric term is added to the phonons, so the splitting of longitudinal from transverse optical modes is missing at Γ and rough near it.

## Powder patterns and thermal motion of polymorph S5

DFT here is VASP in r²SCAN+rVV10.

The phonons here are calculated in the learned interatomic potential that was used for the structure search.

A powder pattern is how a laboratory would recognise the phase. The lines' places follow from the cell by Bragg's law, λ = 2d sin θ, and their strengths from the structure factor F = Σ f·exp(−2π² g·U·g)·exp(2πi g·r), summed over the atoms. Here g is the reciprocal vector of length 1/d, r an atom's place, U its tensor of mean square displacements, and f its scattering strength. For X-rays f starts at the atomic number and falls with sin θ/λ, and for neutrons it's a fixed length, which doesn't grow with the atomic number. Both come from standard tables for neutral, natural atoms. The wavelength is set to λ = 1.5406 Å (copper Kα₁) throughout.

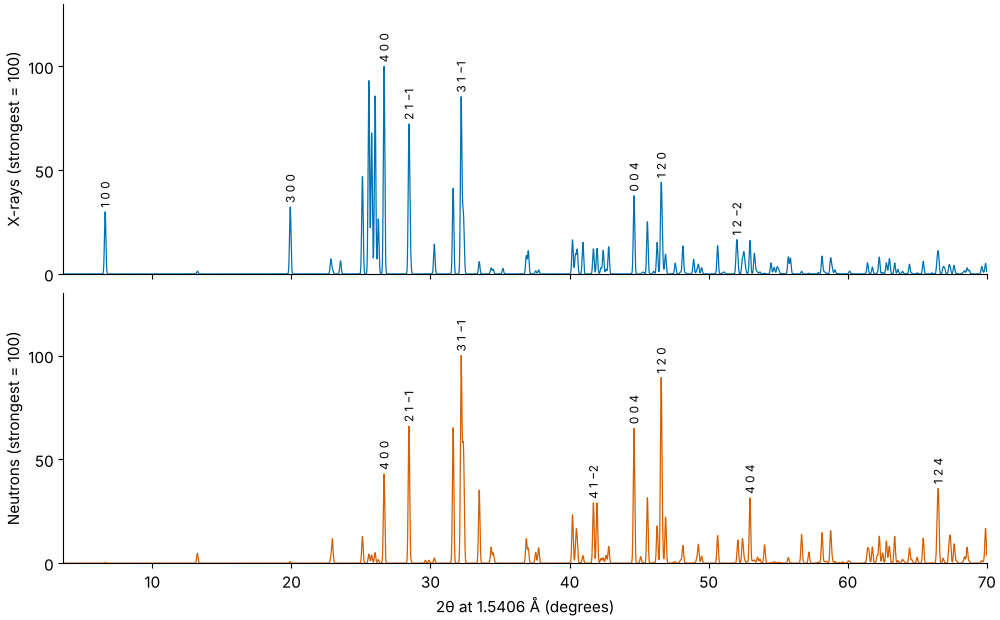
The calculated powder pattern of S5, for X-rays (top) and neutrons (bottom). Lines are given a full width of 0.12°, and some strong peaks are labelled, in the conventional cell of S5, by the reflection that adds the most at their top.

### Polymorph S5

DFT's static cell, in P2_1/c, has a = 13.363, b = 3.939 and c = 8.115 Å, with α = 90.0°, β = 90.5° and γ = 90.0°. No thermal expansion could be calculated for it, so that cell is used, and a warm sample's lines would shift.

#### Thermal motion

An atom of mass m has U = Σ E·e·e*/(m·ω²), averaged over the mesh's wave vectors and summed over the branches, where E is a mode's energy with its zero-point part and e the atom's part of its eigenvector. These come from the learned potential's harmonic phonons, on a mesh of 18×8×6. A finite mesh misses a little of the longest waves' motion. At 300 K the distinct sites have the following, in Å², with B = 8π²U for the mean.

| Element and Wyckoff letter | x | y | z | Least U | Middle | Greatest | Mean U | B |
| --- | --- | --- | --- | --- | --- | --- | --- | --- |
| F e | 0.3947 | 0.2492 | 0.3724 | 0.0215 | 0.0279 | 0.0420 | 0.0305 | 2.40 |
| F e | 0.2087 | 0.0234 | 0.5907 | 0.0222 | 0.0350 | 0.0676 | 0.0416 | 3.29 |
| F e | 0.0603 | 0.5090 | 0.6562 | 0.0210 | 0.0475 | 0.0534 | 0.0406 | 3.21 |
| Rb e | 0.3993 | 0.7357 | 0.6239 | 0.0197 | 0.0234 | 0.0327 | 0.0253 | 2.00 |
| Xe e | 0.1366 | 0.0101 | 0.3718 | 0.0176 | 0.0282 | 0.0370 | 0.0276 | 2.18 |

| T (K) | Mean U of F | Mean U of Rb | Mean U of Xe |
| --- | --- | --- | --- |
| 0 | 0.0062 | 0.0028 | 0.0022 |
| 100 | 0.0141 | 0.0088 | 0.0095 |
| 200 | 0.0256 | 0.0170 | 0.0185 |
| 300 | 0.0376 | 0.0253 | 0.0276 |
| 400 | 0.0497 | 0.0336 | 0.0368 |
| 600 | 0.0741 | 0.0503 | 0.0551 |
| 900 | 0.1109 | 0.0755 | 0.0826 |

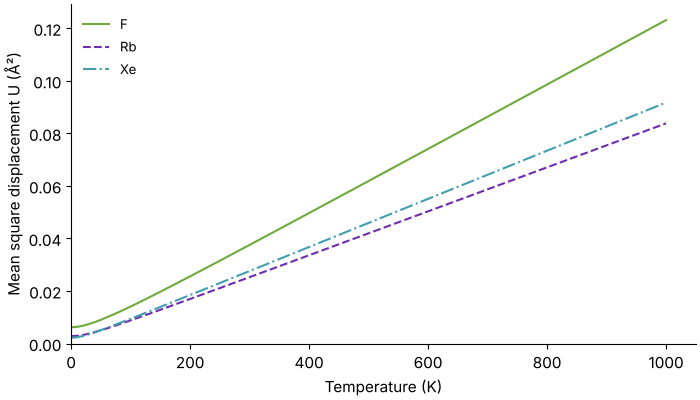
The harmonic mean square displacement along one direction in S5, averaged over directions and over each element's atoms. What remains at 0 K is zero-point motion.

#### The strongest X-ray line, worked through

For 4 0 0, d = 3.3406 Å, so 2θ = 26.66° and sin θ/λ = 0.1497 per Å. Each element's sum is over its atoms in the calculated cell of 20, and holds their phases and thermal factors.

| Element | f (electrons) | Sum, real part | Imaginary part |
| --- | --- | --- | --- |
| F | 7.57 | −1.174 | 0.000 |
| Rb | 31.68 | −3.105 | 0.000 |
| Xe | 46.61 | −3.602 | 0.000 |

Adding f times each sum gives |F| = 275.1 electrons. The line's strength is |F|² times the number of equivalent reflections, 2, times the Lorentz and polarisation factor (1 + cos²2θ)/(sin²θ·cos θ) = 34.8. Neutrons have the same form without the factor 1 + cos²2θ.

#### Lines

From 2θ = 3.1° to 70°, 121 distinct reflections reach 1% of the strongest for X-rays or for neutrons. Reflections that overlap are listed apart.

| h k l | d (Å) | 2θ (°) | Equivalents | X-ray F (electrons) | X-ray strength (strongest = 100) | Neutron F (fm) | Neutron strength (strongest = 100) |
| --- | --- | --- | --- | --- | --- | --- | --- |
| 1 0 0 | 13.3624 | 6.61 | 2 | 36.3 | 29.9 | 1.0 | 0.3 |
| 2 0 0 | 6.6812 | 13.24 | 2 | 15.7 | 1.4 | 7.8 | 5.0 |
| 3 0 0 | 4.4541 | 19.92 | 2 | 115.2 | 32.2 | 4.7 | 0.8 |
| 1 0 −2 | 3.8916 | 22.83 | 2 | 61.7 | 7.0 | 9.3 | 2.4 |
| 1 0 2 | 3.8728 | 22.95 | 2 | 34.9 | 2.2 | 20.8 | 12.0 |
| 1 1 0 | 3.7779 | 23.53 | 4 | 42.9 | 6.3 | 0.6 | 0.0 |
| 0 1 1 | 3.5440 | 25.11 | 4 | 125.0 | 46.9 | 16.9 | 13.3 |
| 2 0 −2 | 3.4814 | 25.57 | 2 | 253.9 | 93.1 | 14.2 | 4.5 |
| 2 0 2 | 3.4545 | 25.77 | 2 | 218.7 | 67.9 | 13.6 | 4.1 |
| 1 1 1 | 3.4218 | 26.02 | 4 | 174.9 | 85.1 | 10.5 | 4.8 |
| 2 1 0 | 3.3924 | 26.25 | 4 | 98.5 | 26.5 | 6.4 | 1.7 |
| 4 0 0 | 3.3406 | 26.66 | 2 | 275.1 | 100.0 | 46.4 | 44.6 |
| 2 1 −1 | 3.1347 | 28.45 | 4 | 173.5 | 69.3 | 43.1 | 68.1 |
| 2 1 1 | 3.1251 | 28.54 | 4 | 74.9 | 12.8 | 7.5 | 2.1 |
| 3 0 −2 | 3.0125 | 29.63 | 2 | 7.7 | 0.1 | 9.2 | 1.4 |
| 3 0 2 | 2.9865 | 29.89 | 2 | 5.3 | 0.0 | 9.4 | 1.5 |
| 3 1 0 | 2.9499 | 30.27 | 4 | 84.4 | 14.4 | 8.9 | 2.6 |
| 0 1 2 | 2.8265 | 31.63 | 4 | 149.8 | 41.2 | 47.5 | 67.7 |
| 3 1 −1 | 2.7774 | 32.20 | 4 | 217.4 | 83.4 | 58.7 | 100.0 |
| 1 1 −2 | 2.7681 | 32.32 | 4 | 105.6 | 19.5 | 36.3 | 38.1 |
| 1 1 2 | 2.7616 | 32.39 | 4 | 105.2 | 19.3 | 37.7 | 40.7 |
| 5 0 0 | 2.6725 | 33.50 | 2 | 85.5 | 5.9 | 52.1 | 36.5 |
| 2 1 −2 | 2.6081 | 34.36 | 4 | 43.7 | 2.9 | 17.5 | 7.9 |
| 2 1 2 | 2.5970 | 34.51 | 4 | 38.0 | 2.2 | 14.1 | 5.1 |
| 4 1 0 | 2.5470 | 35.21 | 4 | 42.6 | 2.6 | 1.7 | 0.1 |
| 4 1 −1 | 2.4347 | 36.89 | 4 | 81.2 | 8.7 | 23.2 | 12.1 |
| 4 1 1 | 2.4256 | 37.03 | 4 | 92.1 | 11.0 | 18.1 | 7.4 |
| 3 1 −2 | 2.3924 | 37.57 | 4 | 33.9 | 1.5 | 15.8 | 5.4 |
| 3 1 2 | 2.3795 | 37.78 | 4 | 39.6 | 2.0 | 18.9 | 7.7 |
| 5 0 −2 | 2.2408 | 40.21 | 2 | 174.0 | 16.4 | 50.0 | 24.2 |
| 0 1 3 | 2.2299 | 40.42 | 4 | 88.9 | 8.5 | 4.8 | 0.4 |
| 6 0 0 | 2.2271 | 40.47 | 2 | 47.0 | 1.2 | 37.8 | 13.7 |
| 5 0 2 | 2.2229 | 40.55 | 2 | 145.5 | 11.3 | 30.3 | 8.8 |
| 1 1 −3 | 2.2017 | 40.96 | 4 | 120.9 | 15.2 | 14.1 | 3.7 |
| 4 1 −2 | 2.1636 | 41.71 | 4 | 110.0 | 12.1 | 40.8 | 30.1 |
| 4 1 2 | 2.1508 | 41.97 | 4 | 111.7 | 12.3 | 41.0 | 30.1 |
| 5 1 −1 | 2.1370 | 42.26 | 4 | 54.8 | 2.9 | 11.6 | 2.4 |
| 5 1 1 | 2.1293 | 42.42 | 4 | 108.5 | 11.3 | 12.3 | 2.7 |
| 2 1 −3 | 2.1193 | 42.63 | 4 | 48.2 | 2.2 | 15.0 | 3.9 |
| 2 1 3 | 2.1104 | 42.81 | 4 | 117.7 | 13.1 | 21.9 | 8.3 |
| 0 0 4 | 2.0286 | 44.63 | 2 | 296.5 | 37.7 | 91.6 | 67.5 |
| 1 0 −4 | 2.0082 | 45.11 | 2 | 4.9 | 0.0 | 20.3 | 3.3 |
| 3 1 3 | 1.9880 | 45.60 | 4 | 175.3 | 25.1 | 45.9 | 32.7 |
| 0 2 0 | 1.9697 | 46.04 | 2 | 56.3 | 1.3 | 5.8 | 0.3 |
| 6 0 −2 | 1.9595 | 46.30 | 2 | 196.1 | 15.2 | 49.7 | 18.6 |
| 1 2 0 | 1.9484 | 46.57 | 4 | 198.3 | 30.6 | 66.0 | 65.1 |
| 5 1 −2 | 1.9472 | 46.61 | 4 | 108.8 | 9.2 | 41.5 | 25.7 |
| 6 0 2 | 1.9451 | 46.66 | 2 | 194.4 | 14.7 | 42.7 | 13.6 |
| 6 1 0 | 1.9381 | 46.84 | 4 | 46.5 | 1.7 | 0.1 | 0.0 |
| 5 1 2 | 1.9356 | 46.90 | 4 | 105.8 | 8.6 | 39.3 | 22.8 |
| 7 0 0 | 1.9089 | 47.60 | 2 | 118.3 | 5.2 | 9.5 | 0.6 |
| 1 2 −1 | 1.8951 | 47.97 | 4 | 34.9 | 0.9 | 8.7 | 1.1 |
| 2 2 0 | 1.8889 | 48.13 | 4 | 52.1 | 2.0 | 15.4 | 3.3 |
| 6 1 −1 | 1.8883 | 48.15 | 4 | 126.8 | 11.6 | 19.9 | 5.6 |
| 4 1 −3 | 1.8604 | 48.92 | 4 | 100.3 | 7.0 | 4.2 | 0.2 |
| 3 0 −4 | 1.8522 | 49.15 | 2 | 69.0 | 1.6 | 17.9 | 2.2 |
| 4 1 3 | 1.8482 | 49.26 | 4 | 81.7 | 4.6 | 26.2 | 9.3 |
| 3 0 4 | 1.8401 | 49.49 | 2 | 94.2 | 3.0 | 22.7 | 3.5 |
| 3 2 0 | 1.8010 | 50.65 | 4 | 145.2 | 13.6 | 32.6 | 13.8 |
| 1 2 −2 | 1.7572 | 52.00 | 4 | 125.0 | 9.5 | 0.7 | 0.0 |
| 1 2 2 | 1.7556 | 52.05 | 4 | 111.0 | 7.5 | 9.5 | 1.1 |
| 6 1 −2 | 1.7540 | 52.10 | 4 | 74.3 | 3.3 | 29.6 | 10.8 |
| 2 1 −4 | 1.7444 | 52.41 | 4 | 73.3 | 3.2 | 4.5 | 0.3 |
| 6 1 2 | 1.7438 | 52.43 | 4 | 74.6 | 3.3 | 30.9 | 11.7 |
| 4 0 −4 | 1.7407 | 52.53 | 2 | 178.3 | 9.4 | 20.0 | 2.4 |
| 2 1 4 | 1.7378 | 52.63 | 4 | 77.5 | 3.5 | 7.2 | 0.6 |
| 4 0 4 | 1.7273 | 52.97 | 2 | 235.3 | 16.1 | 73.5 | 32.6 |
| 7 0 2 | 1.7215 | 53.16 | 2 | 14.7 | 0.1 | 13.2 | 1.0 |
| 5 1 −3 | 1.7178 | 53.28 | 4 | 114.9 | 7.6 | 10.6 | 1.3 |
| 7 1 0 | 1.7174 | 53.30 | 4 | 63.6 | 2.3 | 4.4 | 0.2 |
| 2 2 −2 | 1.7140 | 53.41 | 4 | 51.3 | 1.5 | 4.3 | 0.2 |
| 2 2 2 | 1.7109 | 53.52 | 4 | 33.7 | 0.6 | 15.8 | 2.9 |
| 5 1 3 | 1.7058 | 53.69 | 4 | 41.2 | 1.0 | 13.1 | 2.0 |
| 4 2 0 | 1.6962 | 54.02 | 4 | 25.5 | 0.4 | 28.1 | 9.2 |
| 7 1 −1 | 1.6828 | 54.48 | 4 | 98.3 | 5.3 | 5.1 | 0.3 |
| 7 1 1 | 1.6775 | 54.67 | 4 | 47.5 | 1.2 | 3.8 | 0.2 |
| 3 1 −4 | 1.6759 | 54.73 | 4 | 65.7 | 2.3 | 7.8 | 0.7 |
| 8 0 0 | 1.6703 | 54.93 | 2 | 111.5 | 3.3 | 5.6 | 0.2 |
| 3 1 4 | 1.6671 | 55.04 | 4 | 62.4 | 2.1 | 6.5 | 0.5 |
| 3 2 −2 | 1.6482 | 55.73 | 4 | 125.4 | 8.1 | 15.9 | 2.8 |
| 3 2 2 | 1.6440 | 55.88 | 4 | 121.0 | 7.5 | 3.2 | 0.1 |
| 5 0 −4 | 1.6226 | 56.68 | 2 | 70.8 | 1.3 | 51.4 | 14.3 |
| 5 0 4 | 1.6091 | 57.20 | 2 | 37.7 | 0.3 | 32.3 | 5.6 |
| 7 1 −2 | 1.5860 | 58.12 | 4 | 33.4 | 0.5 | 10.9 | 1.2 |
| 5 2 0 | 1.5851 | 58.15 | 4 | 131.6 | 8.2 | 37.1 | 14.3 |
| 6 1 3 | 1.5699 | 58.77 | 4 | 126.8 | 7.4 | 39.4 | 15.9 |
| 4 2 −2 | 1.5674 | 58.87 | 4 | 80.0 | 2.9 | 15.0 | 2.3 |
| 4 2 2 | 1.5626 | 59.07 | 4 | 66.0 | 2.0 | 9.3 | 0.9 |
| 8 0 2 | 1.5398 | 60.03 | 2 | 7.6 | 0.0 | 14.6 | 1.1 |
| 8 1 0 | 1.5374 | 60.14 | 4 | 56.2 | 1.4 | 8.8 | 0.8 |
| 8 1 1 | 1.5083 | 61.42 | 4 | 113.5 | 5.4 | 25.3 | 6.1 |
| 6 0 −4 | 1.5063 | 61.51 | 2 | 26.2 | 0.1 | 34.8 | 5.8 |
| 0 1 5 | 1.5006 | 61.77 | 4 | 86.8 | 3.1 | 29.0 | 8.0 |
| 6 0 4 | 1.4932 | 62.11 | 2 | 32.9 | 0.2 | 27.1 | 3.5 |
| 1 1 5 | 1.4899 | 62.27 | 4 | 141.5 | 8.1 | 37.5 | 13.2 |
| 9 0 0 | 1.4847 | 62.51 | 2 | 60.2 | 0.7 | 33.2 | 5.1 |
| 5 2 −2 | 1.4789 | 62.78 | 4 | 115.9 | 5.3 | 34.5 | 11.0 |
| 6 2 0 | 1.4749 | 62.97 | 4 | 103.5 | 4.2 | 25.4 | 6.0 |
| 5 2 2 | 1.4739 | 63.02 | 4 | 102.4 | 4.1 | 19.6 | 3.5 |
| 2 1 −5 | 1.4665 | 63.37 | 4 | 117.0 | 5.3 | 38.3 | 13.4 |
| 2 1 5 | 1.4615 | 63.61 | 4 | 75.2 | 2.2 | 11.9 | 1.3 |
| 7 1 −3 | 1.4550 | 63.93 | 4 | 57.8 | 1.3 | 14.2 | 1.8 |
| 7 1 3 | 1.4448 | 64.44 | 4 | 111.9 | 4.7 | 29.2 | 7.6 |
| 8 1 −2 | 1.4415 | 64.60 | 4 | 32.5 | 0.4 | 14.4 | 1.8 |
| 8 1 2 | 1.4339 | 64.99 | 4 | 37.2 | 0.5 | 18.0 | 2.9 |
| 3 1 −5 | 1.4253 | 65.43 | 4 | 129.6 | 6.1 | 37.9 | 12.6 |
| 1 2 −4 | 1.4060 | 66.44 | 4 | 139.0 | 6.8 | 48.1 | 19.8 |
| 1 2 4 | 1.4044 | 66.52 | 4 | 158.4 | 8.8 | 60.4 | 31.1 |
| 9 0 −2 | 1.3982 | 66.86 | 2 | 135.6 | 3.2 | 24.1 | 2.5 |
| 7 0 −4 | 1.3963 | 66.96 | 2 | 113.0 | 2.2 | 6.4 | 0.2 |
| 9 0 2 | 1.3904 | 67.29 | 2 | 149.4 | 3.8 | 45.3 | 8.6 |
| 6 2 −2 | 1.3887 | 67.38 | 4 | 75.1 | 1.9 | 36.6 | 11.2 |
| 7 0 4 | 1.3842 | 67.63 | 2 | 98.5 | 1.6 | 3.8 | 0.1 |
| 2 2 −4 | 1.3840 | 67.64 | 4 | 49.8 | 0.8 | 13.8 | 1.6 |
| 6 2 2 | 1.3837 | 67.66 | 4 | 73.1 | 1.8 | 31.3 | 8.1 |
| 2 2 4 | 1.3808 | 67.82 | 4 | 30.3 | 0.3 | 12.3 | 1.3 |
| 7 2 0 | 1.3703 | 68.41 | 4 | 54.4 | 1.0 | 18.0 | 2.7 |
| 9 1 1 | 1.3673 | 68.58 | 4 | 94.2 | 2.9 | 31.2 | 7.9 |
| 4 1 5 | 1.3646 | 68.73 | 4 | 71.7 | 1.7 | 8.7 | 0.6 |
| 3 2 −4 | 1.3491 | 69.64 | 4 | 104.5 | 3.5 | 10.7 | 0.9 |
| 3 2 4 | 1.3445 | 69.91 | 4 | 125.0 | 4.9 | 46.2 | 17.0 |

### Limits

As a test, six supercells were drawn from the harmonic phonons' own distribution of displacements, with zero-point motion. This is the rms force that the harmonic constants miss in them, as a share of the whole, at the first of 100, 300 and 600 K where it passes 40%. The test's supercell is smaller than the phonons', and has harmonic constants of its own. A large share need not shift an element's mean frequency much.

| T (K) | All atoms of S5 | F | Rb | Xe |
| --- | --- | --- | --- | --- |
| 600 | 52% | 59% | 60% | 34% |

Texture, absorption, anomalous scattering and diffuse scattering are left out. No thermal expansion could be calculated for S5, so its cell is the static one, and a warm sample's lines would shift. As relaxed in the potential, S5 has only the symmetry P-1 within the tolerance used, so tensors' entries that DFT's P2_1/c forbids, and small differences between its equal sites, shouldn't be trusted. With the force constants interpolated between the supercell's own wave vectors, S5 has imaginary modes down to 0.15i THz, which are left out of any sum that meets them. At q = (1/2, 0, 0) in the conventional cell's reciprocal axes, interpolation gives 0.15i THz, and a supercell that holds that wave vector gives 0.16i THz. So the potential has a weak instability there, and values that hang on the lowest modes are unsure. In S5 52% of the rms force at 600 K isn't harmonic, so its values at that temperature and above are rough. No separate long-range electric term is added to the phonons, so the splitting of longitudinal from transverse optical modes is missing at Γ and rough near it.

## Local structure and the atoms' vibrations of polymorph S5

The phonons here are calculated in the learned interatomic potential that was used for the structure search.

Total scattering and X-ray absorption fine structure see distances between atoms, blurred by vibration. Neighbours tend to move together, so the blur is less than their separate motions would give. For two atoms joined by the unit vector d, the mean square relative displacement is σ² = d·U₁·d + d·U₂·d − 2⟨(d·u₁)(d·u₂)⟩, where U is an atom's own mean square displacement and the last term is summed over all the phonons with their phases.

### Polymorph S5

The phonons are the learned potential's, from a supercell of 1640 atoms and a mesh of 18×8×6 wave vectors. Distances are those of its static structure, with no thermal expansion.

#### Near contacts

Each row is a set of contacts that symmetry makes equal, in the first shell of its two elements. Two elements are listed if their shortest distance is within 1.25 times the larger of their nearest-neighbour distances. A shell ends at the widest gap in their distances that begins within 1.35 times the shortest. σ² is in Å². The last column is the share of the two atoms' separate motion at 300 K that their moving together removes.

| Pair | Length (Å) | In the primitive cell | σ² at 20 K | σ² at 100 K | σ² at 200 K | σ² at 300 K | σ² at 450 K | σ² at 600 K | Correlation |
| --- | --- | --- | --- | --- | --- | --- | --- | --- | --- |
| Rb–F | 2.752 | 2 | 0.0071 | 0.0092 | 0.0148 | 0.0212 | 0.0310 | 0.0410 | 71% |
| Rb–F | 2.752 | 2 | 0.0071 | 0.0091 | 0.0148 | 0.0211 | 0.0310 | 0.0409 | 71% |
| Rb–F | 2.787 | 2 | 0.0066 | 0.0087 | 0.0140 | 0.0200 | 0.0293 | 0.0387 | 58% |
| Rb–F | 2.787 | 2 | 0.0066 | 0.0087 | 0.0140 | 0.0200 | 0.0293 | 0.0388 | 58% |
| Rb–F | 2.807 | 2 | 0.0068 | 0.0092 | 0.0150 | 0.0215 | 0.0316 | 0.0418 | 55% |
| Rb–F | 2.807 | 2 | 0.0068 | 0.0092 | 0.0150 | 0.0215 | 0.0316 | 0.0418 | 55% |
| Rb–F | 2.832 | 2 | 0.0072 | 0.0101 | 0.0166 | 0.0239 | 0.0352 | 0.0465 | 50% |
| Rb–F | 2.832 | 2 | 0.0072 | 0.0101 | 0.0167 | 0.0240 | 0.0353 | 0.0468 | 49% |
| Rb–F | 2.838 | 2 | 0.0062 | 0.0089 | 0.0147 | 0.0211 | 0.0310 | 0.0410 | 65% |
| Rb–F | 2.839 | 2 | 0.0073 | 0.0102 | 0.0168 | 0.0242 | 0.0356 | 0.0471 | 49% |
| Rb–F | 2.839 | 2 | 0.0073 | 0.0102 | 0.0168 | 0.0242 | 0.0356 | 0.0472 | 49% |
| Rb–F | 2.839 | 2 | 0.0062 | 0.0090 | 0.0148 | 0.0213 | 0.0312 | 0.0413 | 65% |
| Xe–F | 1.991 | 2 | 0.0020 | 0.0020 | 0.0021 | 0.0023 | 0.0029 | 0.0036 | 95% |
| Xe–F | 1.991 | 2 | 0.0020 | 0.0020 | 0.0021 | 0.0023 | 0.0029 | 0.0036 | 95% |
| Xe–F | 1.999 | 2 | 0.0020 | 0.0020 | 0.0021 | 0.0024 | 0.0030 | 0.0037 | 95% |
| Xe–F | 1.999 | 2 | 0.0020 | 0.0020 | 0.0021 | 0.0024 | 0.0030 | 0.0037 | 95% |

Where a shell is narrow, a measurement sees its thermal σ² and the static variance of its lengths added together. By kind, and split at any gap of over 0.2 Å, these are:

| Pair | Contacts in the primitive cell | Mean length (Å) | Static variance (Å²) | Thermal σ² at 20 K (Å²) | At 300 K | Range of lengths (Å) | Range of σ² at 300 K |
| --- | --- | --- | --- | --- | --- | --- | --- |
| Rb–F | 24 | 2.809 | 0.0010 | 0.0069 | 0.0220 | 2.752 to 2.839 | 0.0200 to 0.0242 |
| Xe–F | 8 | 1.995 | 0.0000 | 0.0020 | 0.0024 | 1.991 to 1.999 | 0.0023 to 0.0024 |

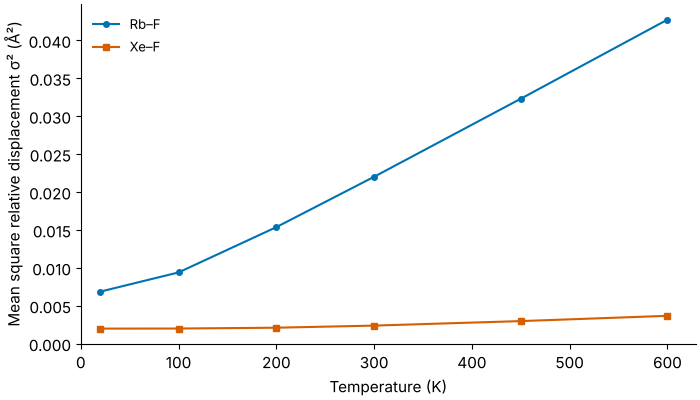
The mean σ² of each kind of near contact in S5. A stiff bond has a small value that rises slowly.

#### Pair distribution

Every pair within 13.5 Å adds a Gaussian of variance σ² at its distance. With ρᵢⱼ(r) the pairs of two elements per Å and per atom, each counted from both of its atoms, ρ the atoms per Å³ and w an element's weight, G(r) = Σ wᵢ·wⱼ·ρᵢⱼ(r)/(⟨w⟩²·r) − 4πr·ρ. Here ρ = 1/21.616. For X-rays w is taken as the atomic number, and for neutrons it is the natural element's scattering length in pymatgen's table. At 300 K, in 1/Å²:

| r (Å) | X-rays | neutrons |
| --- | --- | --- |
| 1.20 | −0.70 | −0.70 |
| 1.30 | −0.76 | −0.76 |
| 1.40 | −0.81 | −0.81 |
| 1.50 | −0.87 | −0.87 |
| 1.60 | −0.93 | −0.93 |
| 1.70 | −0.99 | −0.99 |
| 1.80 | −1.05 | −1.05 |
| 1.90 | −0.65 | −0.68 |
| 2.00 | 1.67 | 1.53 |
| 2.10 | −0.95 | −0.96 |
| 2.20 | −1.28 | −1.27 |
| 2.30 | −1.33 | −1.31 |
| 2.40 | −1.35 | −1.27 |
| 2.50 | −1.24 | −0.95 |
| 2.60 | −0.90 | −0.08 |
| 2.70 | −0.37 | 1.18 |
| 2.80 | −0.04 | 1.98 |
| 2.90 | −0.11 | 1.74 |
| 3.00 | −0.30 | 0.98 |
| 3.10 | −0.33 | 0.43 |
| 3.20 | −0.35 | 0.12 |
| 3.30 | −0.58 | −0.22 |
| 3.40 | −0.96 | −0.62 |
| 3.50 | −1.25 | −0.91 |
| 3.60 | −1.14 | −0.91 |
| 3.70 | −0.40 | −0.49 |
| 3.80 | 0.90 | 0.26 |
| 3.90 | 2.09 | 1.14 |
| 4.00 | 2.44 | 1.62 |
| 4.10 | 1.99 | 0.83 |
| 4.20 | 1.74 | 0.38 |
| 4.30 | 2.20 | 0.39 |
| 4.40 | 2.97 | 0.61 |
| 4.50 | 3.01 | 0.71 |
| 4.60 | 1.95 | 0.54 |
| 4.70 | 0.59 | 0.24 |
| 4.80 | −0.33 | −0.09 |
| 4.90 | −0.77 | −0.44 |
| 5.00 | −1.04 | −0.83 |
| 5.10 | −1.31 | −1.22 |
| 5.20 | −1.59 | −1.48 |
| 5.30 | −1.77 | −1.49 |
| 5.40 | −1.73 | −1.23 |
| 5.50 | −1.46 | −0.82 |
| 5.60 | −1.15 | −0.50 |
| 5.70 | −1.01 | −0.43 |
| 5.80 | −1.04 | −0.50 |
| 5.90 | −1.01 | −0.38 |
| 6.00 | −0.69 | 0.16 |
| 6.10 | −0.08 | 1.01 |
| 6.20 | 0.52 | 1.78 |
| 6.30 | 0.77 | 2.01 |
| 6.40 | 0.57 | 1.62 |
| 6.50 | 0.09 | 0.90 |
| 6.60 | −0.32 | 0.33 |
| 6.70 | −0.40 | 0.12 |
| 6.80 | −0.11 | 0.18 |
| 6.90 | 0.37 | 0.25 |
| 7.00 | 0.80 | 0.15 |
| 7.10 | 0.97 | −0.10 |
| 7.20 | 0.83 | −0.37 |
| 7.30 | 0.52 | −0.57 |
| 7.40 | 0.22 | −0.73 |
| 7.50 | 0.01 | −0.87 |
| 7.60 | −0.13 | −0.98 |
| 7.70 | −0.09 | −0.96 |
| 7.80 | 0.26 | −0.72 |
| 7.90 | 0.79 | −0.33 |
| 8.00 | 1.08 | 0.00 |

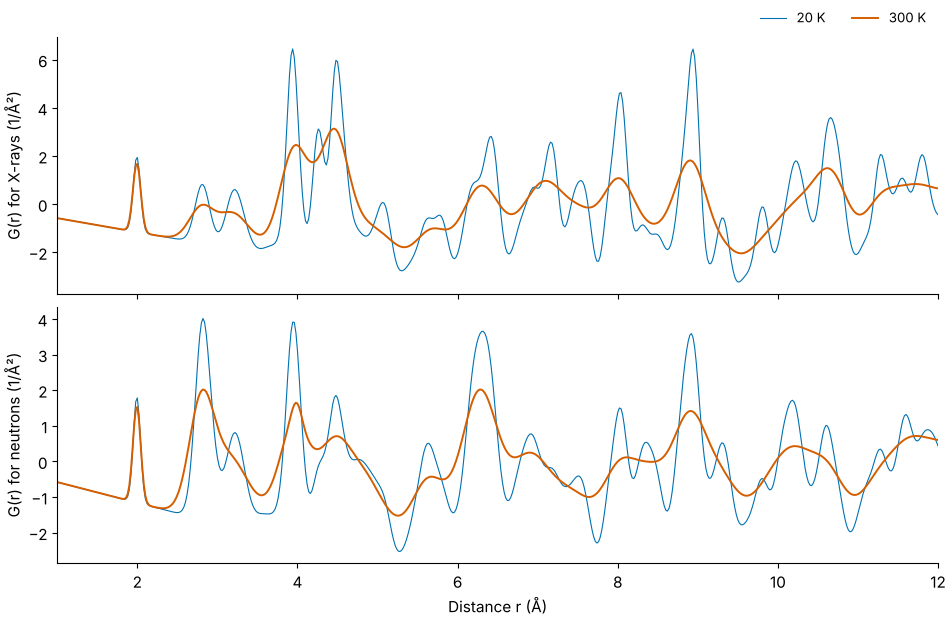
The reduced pair distribution function of S5 at 20 and 300 K, weighted for X-rays and for neutrons. The peaks' widths come from harmonic vibration alone, with no instrument's blur.

#### Kinetic energies and isotopes

An atom's kinetic energy K is half of its share of every mode's energy, and its mean force constant is its mass times its mean square angular frequency. K exceeds the classical 3kT/2 by an amount that, when hot, goes as the force constant over the mass, so among one element's sites the stiffest draws the heavy isotopes most. Modes too soft to count elsewhere are given their classical energy here. For a nominal isotope one unit heavier than the element's mean mass m, whether or not it has one, ln β = (K/kT − 3/2)/(m + 1), to first order in the mass. For the first site below at 300 K that is (40.932/25.852 − 1.5)/(19.00 + 1) = 4.17×10⁻³. Between two phases at equilibrium the difference of their 1000 ln β is the vibrational part of the fractionation, per thousand. In the heaviest elements the nucleus's size matters more.

| Element | Atoms | Nearest neighbour (Å) | K at 20 K (meV) | K at 300 K | K at 600 K | Force constant (N/m) | 1000 ln β at 300 K | At 600 K |
| --- | --- | --- | --- | --- | --- | --- | --- | --- |
| F | 2 | 2.752 | 15.399 | 40.932 | 78.644 | 33 | 4.17 | 1.05 |
| F | 2 | 2.752 | 15.396 | 40.931 | 78.644 | 33 | 4.16 | 1.05 |
| F | 2 | 1.991 | 24.657 | 45.776 | 81.264 | 114 | 13.54 | 3.59 |
| F | 2 | 1.991 | 24.661 | 45.778 | 81.265 | 114 | 13.54 | 3.59 |
| F | 2 | 1.999 | 24.343 | 45.537 | 81.128 | 110 | 13.07 | 3.45 |
| F | 2 | 1.999 | 24.346 | 45.537 | 81.128 | 110 | 13.07 | 3.45 |
| Rb | 2 | 2.752 | 8.090 | 39.424 | 77.881 | 44 | 0.29 | 0.07 |
| Rb | 2 | 2.752 | 8.093 | 39.425 | 77.881 | 44 | 0.29 | 0.07 |
| Xe | 2 | 1.991 | 10.769 | 40.836 | 78.639 | 230 | 0.60 | 0.16 |
| Xe | 2 | 1.991 | 10.770 | 40.837 | 78.639 | 230 | 0.60 | 0.16 |

### Limits

As a test, six supercells were drawn from the harmonic phonons' own distribution of displacements, with zero-point motion. This is the rms force that the harmonic constants miss in them, as a share of the whole, at the first of 100, 300 and 600 K where it passes 40%. The test's supercell is smaller than the phonons', and has harmonic constants of its own. A large share need not shift an element's mean frequency much.

| T (K) | All atoms of S5 | F | Rb | Xe |
| --- | --- | --- | --- | --- |
| 600 | 52% | 59% | 60% | 34% |

The motion is harmonic, so the peaks are symmetric. These values have no error bar of their own. As relaxed in the potential, S5 has only the symmetry P-1 within the tolerance used, so tensors' entries that DFT's P2_1/c forbids, and small differences between its equal sites, shouldn't be trusted. With the force constants interpolated between the supercell's own wave vectors, S5 has imaginary modes down to 0.15i THz, which are left out of any sum that meets them. At q = (1/2, 0, 0) in the conventional cell's reciprocal axes, interpolation gives 0.15i THz, and a supercell that holds that wave vector gives 0.16i THz. So the potential has a weak instability there, and values that hang on the lowest modes are unsure. In S5 52% of the rms force at 600 K isn't harmonic, so its values at that temperature and above are rough. No separate long-range electric term is added to the phonons, so the splitting of longitudinal from transverse optical modes is missing at Γ and rough near it.

## Optical properties of RbXeF3 in polymorph S5

It is one ordered structure, in space group P21/c.

#### Set-up

The cell has 20 atoms, and these vectors in Å, which fix the axes x, y and z and all fractional coordinates: a₁ = (3.9394, -0.0001, -0.0110); a₂ = (0.0012, 8.1146, -0.0413); a₃ = (0.0464, 0.1845, 13.3616). The ground state is that of r²SCAN+rVV10 in VASP, at 600 eV on a 6×3×2 mesh, with 152 valence electrons.

```
       N       E                     dE             d eps       ncg     rms          rms(c)
DAV:   1    -0.225655824408E+03   -0.22566E+03   -0.11528E+01  6276   0.454E+01    0.287E+01
DAV:   2    -0.239095735992E+03   -0.13440E+02   -0.14862E+02  6051   0.820E+01    0.276E+01
DAV:   3    -0.226605632175E+03    0.12490E+02   -0.22490E+01  5880   0.412E+01    0.141E+01
DAV:   4    -0.221551211842E+03    0.50544E+01   -0.20622E+01  5814   0.329E+01    0.416E+00
DAV:   5    -0.221691798564E+03   -0.14059E+00   -0.16894E+00  5880   0.954E+00    0.115E+01
DAV:   6    -0.221626489929E+03    0.65309E-01   -0.11113E-01  6330   0.254E+00    0.113E+01
DAV:   7    -0.221575594460E+03    0.50895E-01   -0.24773E-02  7329   0.104E+00    0.107E+01
DAV:   8    -0.221231697622E+03    0.34390E+00   -0.78710E-01  6528   0.775E+00    0.231E+01
DAV:   9    -0.221110839533E+03    0.12086E+00   -0.27685E-01  5565   0.504E+00    0.153E+01
DAV:  10    -0.221062887481E+03    0.47952E-01   -0.16058E-01  6195   0.293E+00    0.699E+00
DAV:  11    -0.221033188753E+03    0.29699E-01   -0.22690E-02  5925   0.121E+00    0.656E+00
DAV:  12    -0.221006200653E+03    0.26988E-01   -0.32142E-02  6825   0.199E+00    0.365E+00
DAV:  13    -0.220981684449E+03    0.24516E-01   -0.16253E-02  5556   0.716E-01    0.294E+00
DAV:  14    -0.220966046724E+03    0.15638E-01   -0.18005E-02  5871   0.110E+00    0.959E-01
DAV:  15    -0.220960914735E+03    0.51320E-02   -0.48313E-03  6087   0.471E-01    0.818E-01
DAV:  16    -0.220957100039E+03    0.38147E-02   -0.43691E-03  6060   0.480E-01    0.831E-01
DAV:  17    -0.220956610632E+03    0.48941E-03   -0.27828E-03  6051   0.339E-01    0.657E-01
DAV:  18    -0.220956615582E+03   -0.49505E-05   -0.63502E-04  6690   0.152E-01    0.645E-02
DAV:  19    -0.220956632832E+03   -0.17249E-04   -0.57363E-05  5349   0.757E-02    0.775E-02
DAV:  20    -0.220956619621E+03    0.13211E-04   -0.38493E-05  5169   0.547E-02    0.270E-01
DAV:  21    -0.220956616665E+03    0.29555E-05   -0.24679E-05  4008   0.531E-02
   1 F= -.22095662E+03 E0= -.22095662E+03  d E =-.331502E-19
```

Its density was then held while many empty bands were found on other meshes. ε₂ is the sum of the squared dipoles of all the vertical transitions at each energy, integrated by tetrahedra, and ε₁ follows from it by the Kramers–Kronig relation. This treats electrons and holes as independent, so it has no excitons, no local fields and no transitions that need a phonon. These are the optical run's main settings.

```
ENCUT = 600
NBANDS = 207
ISMEAR = -5
SIGMA = 0.03
METAGGA = R2SCAN
LUSE_VDW = True
BPARAM = 11.95
CPARAM = 0.0093
ICHARG = 11
LOPTICS = True
OMEGAMAX = 120
NEDOS = 12001
CSHIFT = 1e-06
```

#### Convergence

On the 5×3×1 mesh VASP's real part begins with the static tensor:

```
  frequency dependent      REAL DIELECTRIC FUNCTION (independent particle, no local field effects) density-density
     E(ev)        X           Y           Z          XY          YZ          ZX
    0.000000    2.269000    3.393582    2.740107   -0.003648   -0.664637    0.007913
```

On the 7×4×2 mesh VASP's real part begins with the static tensor:

```
  frequency dependent      REAL DIELECTRIC FUNCTION (independent particle, no local field effects) density-density
     E(ev)        X           Y           Z          XY          YZ          ZX
    0.000000    2.207976    3.347433    2.657337   -0.001806   -0.661378    0.001128
```

| Mesh | Distinct points | Bands | Complete to (eV) | Least direct gap (eV) | ε₁(0) along x | Along y | Along z | Mean |
| --- | --- | --- | --- | --- | --- | --- | --- | --- |
| 5×3×1 | 8 | 210 | 25.67 | 1.757 | 2.269 | 3.394 | 2.740 | 2.801 |
| 7×4×2 | 30 | 220 | 26.65 | 1.744 | 2.208 | 3.347 | 2.657 | 2.738 |

A run is complete up to its top band's lowest level, measured from the valence top. VASP rounds the number of bands up to suit its processors, so two meshes can have unlike numbers. The finer mesh is the one used from here on. As a check, the static limit was also summed directly from the dipoles at the mesh's points, as ε = 1 + (8π e²/V) Σ w r²/ΔE, where r² is the squared dipole as a mean over x, y and z, with e² = 14.400 eV Å, V = 427.15 Å³ and w each point's weight with its spins. That gives 2.740, against 2.738 from VASP. Up to 23 eV, where both runs are complete, this sum is 2.661 on the coarser mesh and 2.664 on the finer. The table shows how this sum and the oscillator strengths build up with the transitions' energy.

| Up to (eV) | ε₁(0) so far | Electrons' worth of strength |
| --- | --- | --- |
| 2 | 1.001 | 0.00 |
| 3 | 1.069 | 0.14 |
| 4 | 1.079 | 0.17 |
| 5 | 1.114 | 0.40 |
| 6 | 1.399 | 3.28 |
| 7 | 1.672 | 6.68 |
| 8 | 1.706 | 7.28 |
| 9 | 1.748 | 8.21 |
| 10 | 1.820 | 10.23 |
| 12 | 1.962 | 15.66 |
| 14 | 2.188 | 27.51 |
| 16 | 2.339 | 37.96 |
| 18 | 2.452 | 48.01 |
| 20 | 2.557 | 59.75 |
| 22 | 2.638 | 70.73 |
| 24 | 2.685 | 78.31 |
| 26 | 2.710 | 83.19 |
| 28 | 2.724 | 86.34 |
| 30 | 2.733 | 88.65 |
| all | 2.740 | 91.25 |

A complete set of bands would give about the cell's 152 electrons, so 61 are missing, all in transitions above 26.65 eV. One electron's strength at the energy ΔE adds (4π e² ħ²/mV)/ΔE² = 3.23 eV²/ΔE² to the static permittivity. So the permittivity here is too low, by at most 61 × 3.23/26.65² = 0.28, and by less as far as those transitions lie higher.

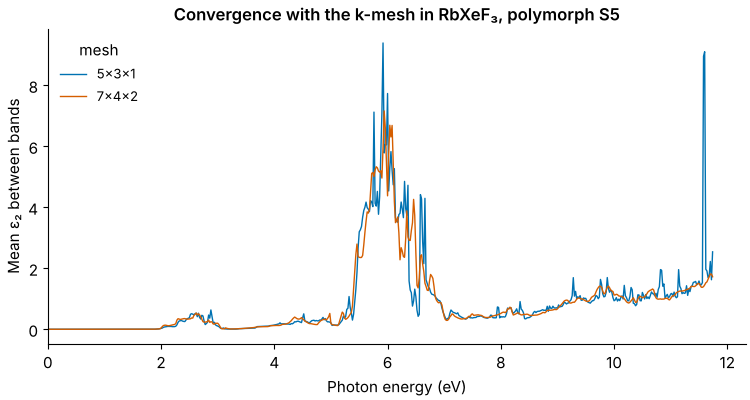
The mean ε₂ of transitions between bands on each k-mesh, as calculated, with no shift and no further smoothing.

#### The gap

The band edges were sought on the finer mesh and in a further run at the held density, at Γ and at the band edges' own points. These are VASP's levels in eV round the gap, where the edges and the least direct gap lie.

```
 k-point     2 :      -0.5000   -0.0001    0.0000
  band No.  band energies     occupation
     75      -0.7783      2.00000
     76      -0.7780      2.00000
     77       1.5036      0.00000
     78       1.5039      0.00000
 k-point     1 :       0.0000    0.0000    0.5000
  band No.  band energies     occupation
     75      -0.8251      2.00000
     76      -0.8173      2.00000
     77       0.9272      0.00000
     78       1.2393      0.00000
```

So r²SCAN+rVV10 has the valence top at (-0.5, 0, 0) and the conduction bottom at (0, 0, 0.5), and its gap is 0.9272 − (-0.7780) = 1.705 eV. The least direct gap is 1.744 eV, at (0, 0, 0.5).

A semilocal functional tends to make gaps too narrow, so the levels were calculated again in the hybrid HSE06. A gap needs fewer k-points than a spectrum does. It was run at 500 eV on a 4×2×2 mesh, with the band edges' own points added at no weight where the mesh lacks them. r²SCAN was run first with the same settings and no rVV10, to give the starting orbitals and a gap to compare with.

```
 k-point     3 :       0.5000    0.0000    0.0000
  band No.  band energies     occupation
     75      -0.7600      2.00000
     76      -0.7597      2.00000
     77       1.5112      0.00000
     78       1.5116      0.00000
 k-point     7 :       0.0000    0.0000    0.5000
  band No.  band energies     occupation
     75      -0.8063      2.00000
     76      -0.7992      2.00000
     77       0.9438      0.00000
     78       1.2500      0.00000
```

Its gap is 0.9438 − (-0.7597) = 1.704 eV, and its least direct gap among these few points 1.743 eV. The hybrid then took these settings and cycles.

```
ENCUT = 500
NBANDS = 85
GGA = PE
LHFCALC = True
HFSCREEN = 0.20787
PRECFOCK = Fast
```

```
       N       E                     dE             d eps       ncg     rms          rms(c)
DAV:   1    -0.793093757296E+02   -0.79309E+02   -0.29323E+00  2225   0.993E+00    0.759E+00
DAV:   2    -0.793549604700E+02   -0.45585E-01   -0.29680E-01  3190   0.267E+00    0.918E+00
DAV:   3    -0.793544938293E+02    0.46664E-03   -0.13618E-02  3190   0.626E-01    0.665E+00
DAV:   4    -0.793522811234E+02    0.22127E-02   -0.28328E-03  2290   0.306E-01    0.494E+00
DAV:   5    -0.793512931362E+02    0.98799E-03   -0.96143E-04  1410   0.186E-01    0.368E+00
DAV:   6    -0.793507802191E+02    0.51292E-03   -0.43092E-04  1200   0.177E-01    0.275E+00
DAV:   7    -0.793505005940E+02    0.27963E-03   -0.36569E-04  1200   0.154E-01    0.206E+00
DAV:   8    -0.793503556872E+02    0.14491E-03   -0.25734E-04  1190   0.142E-01
   1 F= -.79350356E+02 E0= -.79350356E+02  d E =-.789316E-17
```

These are its levels at every point that was run.

```
 k-point     1 :       0.0000    0.0000    0.0000
  band No.  band energies     occupation
     75      -1.8146      2.00000
     76      -1.8077      2.00000
     77       1.3949      0.00000
     78       1.6897      0.00000
 k-point     2 :       0.2500    0.0000    0.0000
  band No.  band energies     occupation
     75      -1.9787      2.00000
     76      -1.9586      2.00000
     77       1.7040      0.00000
     78       1.7990      0.00000
 k-point     3 :       0.5000    0.0000    0.0000
  band No.  band energies     occupation
     75      -1.7544      2.00000
     76      -1.7541      2.00000
     77       1.9816      0.00000
     78       1.9819      0.00000
 k-point     4 :       0.0000    0.5000    0.0000
  band No.  band energies     occupation
     75      -1.9628      2.00000
     76      -1.9619      2.00000
     77       1.6430      0.00000
     78       1.6431      0.00000
 k-point     5 :       0.2500    0.5000    0.0000
  band No.  band energies     occupation
     75      -1.8044      2.00000
     76      -1.8039      2.00000
     77       1.8676      0.00000
     78       1.8679      0.00000
 k-point     6 :       0.5000    0.5000    0.0000
  band No.  band energies     occupation
     75      -1.9794      2.00000
     76      -1.9782      2.00000
     77       2.1074      0.00000
     78       2.1081      0.00000
 k-point     7 :       0.0000    0.0000    0.5000
  band No.  band energies     occupation
     75      -1.8140      2.00000
     76      -1.8078      2.00000
     77       1.3856      0.00000
     78       1.7005      0.00000
 k-point     8 :       0.2500    0.0000    0.5000
  band No.  band energies     occupation
     75      -1.9786      2.00000
     76      -1.9561      2.00000
     77       1.6973      0.00000
     78       1.8069      0.00000
 k-point     9 :       0.5000    0.0000    0.5000
  band No.  band energies     occupation
     75      -1.7544      2.00000
     76      -1.7541      2.00000
     77       1.9875      0.00000
     78       1.9879      0.00000
 k-point    10 :       0.0000    0.5000    0.5000
  band No.  band energies     occupation
     75      -1.9616      2.00000
     76      -1.9606      2.00000
     77       1.6257      0.00000
     78       1.6259      0.00000
 k-point    11 :       0.2500    0.5000    0.5000
  band No.  band energies     occupation
     75      -1.8044      2.00000
     76      -1.8040      2.00000
     77       1.8568      0.00000
     78       1.8571      0.00000
 k-point    12 :       0.5000    0.5000    0.5000
  band No.  band energies     occupation
     75      -1.9801      2.00000
     76      -1.9789      2.00000
     77       2.1020      0.00000
     78       2.1026      0.00000
```

The valence top lies at (0.5, 0, 0) and the conduction bottom at (0, 0, 0.5), so the gap is 1.3856 − (-1.7541) = 3.140 eV. Among these points the least direct gap is 3.193 eV, at (0, 0, 0.5). At the same settings the hybrid thus changes the gap by +1.436 eV. Those settings, with no rVV10, a lower cutoff and fewer points, take the gap from r²SCAN+rVV10's 1.705 to 1.704 eV, which no error bar here covers. Against the gap of the spectrum's own bands, HSE06's lies 3.1397 − 1.7052 = 1.4345 eV higher. Moving all their empty levels up by that puts their least direct gap at 1.744 + 1.434 = 3.18 eV.

For an error bar both were run again on a 3×2×1 mesh. First r²SCAN, then HSE06:

```
 k-point     5 :      -0.5000   -0.0001    0.0000
  band No.  band energies     occupation
     75      -0.7618      2.00000
     76      -0.7615      2.00000
     77       1.5138      0.00000
     78       1.5141      0.00000
 k-point     6 :      -0.0001    0.0000   -0.5000
  band No.  band energies     occupation
     75      -0.8082      2.00000
     76      -0.8010      2.00000
     77       0.9461      0.00000
     78       1.2524      0.00000
```

```
 k-point     5 :      -0.5000   -0.0001    0.0000
  band No.  band energies     occupation
     75      -1.7558      2.00000
     76      -1.7555      2.00000
     77       1.9839      0.00000
     78       1.9842      0.00000
 k-point     6 :      -0.0001    0.0000   -0.5000
  band No.  band energies     occupation
     75      -1.8166      2.00000
     76      -1.8097      2.00000
     77       1.3874      0.00000
     78       1.7026      0.00000
```

Here the gaps are 0.9461 − (-0.7615) = 1.708 eV and 1.3874 − (-1.7555) = 3.143 eV, so the hybrid's change is +1.435 eV. HSE06's gaps on the two meshes differ by |3.1397 − 3.1429| = 0.0032 eV.

Heavy atoms' orbitals make up part of the band edges, so r²SCAN was also run with spinors and spin–orbit coupling, self-consistently on a 3×2×1 mesh with the band edges' own points added. These are the edges without the coupling, and then with it, where each level holds one electron.

```
 k-point     5 :      -0.5000   -0.0001    0.0000
  band No.  band energies     occupation
     75      -1.2288      2.00000
     76      -1.2285      2.00000
     77       1.0449      0.00000
     78       1.0452      0.00000
 k-point     6 :      -0.0001    0.0000   -0.5000
  band No.  band energies     occupation
     75      -1.2737      2.00000
     76      -1.2665      2.00000
     77       0.4772      0.00000
     78       0.7835      0.00000
```

```
 k-point     5 :      -0.5000   -0.0001    0.0000
  band No.  band energies     occupation
    149      -1.2251      1.00000
    150      -1.2251      1.00000
    151      -1.2248      1.00000
    152      -1.2248      1.00000
    153       1.0800      0.00000
    154       1.0800      0.00000
    155       1.0803      0.00000
    156       1.0803      0.00000
 k-point     6 :      -0.0001    0.0000   -0.5000
  band No.  band energies     occupation
    149      -1.2848      1.00000
    150      -1.2848      1.00000
    151      -1.2350      1.00000
    152      -1.2350      1.00000
    153       0.5306      0.00000
    154       0.5306      0.00000
    155       0.8314      0.00000
    156       0.8314      0.00000
```

The gap goes from 0.4772 − (-1.2285) = 1.706 eV to 0.5306 − (-1.2248) = 1.755 eV, a change of +0.050 eV. Added to HSE06's gap, that gives 3.19 eV. The spectrum below leaves the coupling out.

#### Which transitions are allowed

A transition's oscillator strength along an axis is f = ΔE |r|² / (ħ²/2m), with r the dipole between its two states, read from VASP's file WAVEDER. It is added up over degenerate levels, for one spin. ħ²/2m is 3.810 eV Å². Here and below, physical constants are CODATA's. V1 is the highest filled band and C1 the lowest empty one. Here a transition counts as allowed if f reaches 0.05 along some axis, as forbidden if it stays under 0.001, and as weak in between. These are the lowest at the points of the further run, among those from at most the 11 highest filled bands to at most the 7 lowest empty ones, with r²SCAN+rVV10's own energies.

At (0, 0, 0.5):

| ΔE (eV) | From | To | r² along x, y, z (Å²) | f along x | f along y | f along z | Kind |
| --- | --- | --- | --- | --- | --- | --- | --- |
| 1.744 | V1 (F p 95%) | C1 (Xe p 48% and F p 41%) | 0.0000, 0.0000, 0.0000 | 0.0000 | 0.0000 | 0.0000 | forbidden |
| 1.752 | V2 (F p 95%) | C1 (Xe p 48% and F p 41%) | 0.0000, 0.0000, 0.0000 | 0.0000 | 0.0000 | 0.0000 | forbidden |
| 1.791 | V3 (F p 96%) | C1 (Xe p 48% and F p 41%) | 0.0000, 0.0000, 0.0000 | 0.0000 | 0.0000 | 0.0000 | forbidden |
| 1.796 | V4 (F p 97%) | C1 (Xe p 48% and F p 41%) | 0.0000, 0.0004, 0.0027 | 0.0000 | 0.0002 | 0.0013 | weak |
| 1.887 | V5 (F p 93%) | C1 (Xe p 48% and F p 41%) | 0.0000, 0.0000, 0.0000 | 0.0000 | 0.0000 | 0.0000 | forbidden |
| 1.966 | V6 (F p 95%) | C1 (Xe p 48% and F p 41%) | 0.0000, 0.0000, 0.0000 | 0.0000 | 0.0000 | 0.0000 | forbidden |
| 1.990 | V7 (F p 96%) | C1 (Xe p 48% and F p 41%) | 0.0000, 0.0272, 0.0878 | 0.0000 | 0.0142 | 0.0458 | weak |
| 1.996 | V8 (F p 97%) | C1 (Xe p 48% and F p 41%) | 0.0037, 0.0000, 0.0001 | 0.0020 | 0.0000 | 0.0001 | weak |
| 2.057 | V1 (F p 95%) | C2 (Xe p 51% and F p 40%) | 0.0001, 0.0000, 0.0000 | 0.0000 | 0.0000 | 0.0000 | forbidden |
| 2.064 | V2 (F p 95%) | C2 (Xe p 51% and F p 40%) | 0.0000, 0.0005, 0.0010 | 0.0000 | 0.0003 | 0.0006 | forbidden |
| 2.096 | V9+10 (F p 97%) | C1 (Xe p 48% and F p 41%) | 0.0003, 0.0000, 0.0000 | 0.0002 | 0.0000 | 0.0000 | forbidden |
| 2.103 | V3 (F p 96%) | C2 (Xe p 51% and F p 40%) | 0.0000, 0.0000, 0.0000 | 0.0000 | 0.0000 | 0.0000 | forbidden |

At (-0.5, 0, 0):

| ΔE (eV) | From | To | r² along x, y, z (Å²) | f along x | f along y | f along z | Kind |
| --- | --- | --- | --- | --- | --- | --- | --- |
| 2.282 | V1+2 (F p 91%) | C1+2 (Xe p 55% and F p 37%) | 0.0019, 0.0023, 0.0017 | 0.0011 | 0.0014 | 0.0010 | weak |
| 2.333 | V3+4 (F p 93%) | C1+2 (Xe p 55% and F p 37%) | 0.0001, 0.0000, 0.0047 | 0.0000 | 0.0000 | 0.0029 | weak |
| 2.498 | V5+6 (F p 96%) | C1+2 (Xe p 55% and F p 37%) | 0.0030, 0.0010, 0.0479 | 0.0019 | 0.0006 | 0.0314 | weak |
| 2.528 | V1+2 (F p 91%) | C3+4 (Xe p 51% and F p 41%) | 0.0012, 0.0001, 0.0019 | 0.0008 | 0.0001 | 0.0013 | weak |
| 2.551 | V7+8 (F p 96%) | C1+2 (Xe p 55% and F p 37%) | 0.0002, 0.0166, 0.0881 | 0.0001 | 0.0111 | 0.0590 | allowed |
| 2.579 | V3+4 (F p 93%) | C3+4 (Xe p 51% and F p 41%) | 0.0013, 0.0015, 0.0000 | 0.0009 | 0.0010 | 0.0000 | forbidden |
| 2.717 | V9+10 (F p 97%) | C1+2 (Xe p 55% and F p 37%) | 0.0000, 0.0029, 0.0007 | 0.0000 | 0.0021 | 0.0005 | weak |
| 2.744 | V5+6 (F p 96%) | C3+4 (Xe p 51% and F p 41%) | 0.0053, 0.0085, 0.0055 | 0.0039 | 0.0062 | 0.0040 | weak |
| 2.797 | V7+8 (F p 96%) | C3+4 (Xe p 51% and F p 41%) | 0.0032, 0.0004, 0.0288 | 0.0023 | 0.0003 | 0.0211 | weak |
| 2.963 | V9+10 (F p 97%) | C3+4 (Xe p 51% and F p 41%) | 0.0000, 0.0037, 0.0006 | 0.0000 | 0.0029 | 0.0005 | weak |
| 7.828 | V1+2 (F p 91%) | C5 (Rb d 45%, Xe d 29% and F p 15%) | 0.0000, 0.0004, 0.0003 | 0.0000 | 0.0008 | 0.0006 | forbidden |
| 7.831 | V1+2 (F p 91%) | C6 (Rb d 45%, Xe d 29% and F p 15%) | 0.0000, 0.0004, 0.0003 | 0.0000 | 0.0008 | 0.0006 | forbidden |

At Γ:

| ΔE (eV) | From | To | r² along x, y, z (Å²) | f along x | f along y | f along z | Kind |
| --- | --- | --- | --- | --- | --- | --- | --- |
| 1.757 | V1 (F p 95%) | C1 (Xe p 48% and F p 42%) | 0.0000, 0.0000, 0.0000 | 0.0000 | 0.0000 | 0.0000 | forbidden |
| 1.765 | V2 (F p 95%) | C1 (Xe p 48% and F p 42%) | 0.0000, 0.0001, 0.0005 | 0.0000 | 0.0001 | 0.0002 | forbidden |
| 1.804 | V3 (F p 96%) | C1 (Xe p 48% and F p 42%) | 0.0000, 0.0000, 0.0000 | 0.0000 | 0.0000 | 0.0000 | forbidden |
| 1.809 | V4 (F p 97%) | C1 (Xe p 48% and F p 42%) | 0.0000, 0.0000, 0.0000 | 0.0000 | 0.0000 | 0.0000 | forbidden |
| 1.900 | V5 (F p 93%) | C1 (Xe p 48% and F p 42%) | 0.0098, 0.0000, 0.0000 | 0.0049 | 0.0000 | 0.0000 | weak |
| 1.991 | V6 (F p 95%) | C1 (Xe p 48% and F p 42%) | 0.0000, 0.0000, 0.0000 | 0.0000 | 0.0000 | 0.0000 | forbidden |
| 1.997 | V7 (F p 96%) | C1 (Xe p 48% and F p 42%) | 0.0000, 0.0468, 0.0007 | 0.0000 | 0.0245 | 0.0004 | weak |
| 2.007 | V8 (F p 97%) | C1 (Xe p 48% and F p 42%) | 0.0000, 0.0000, 0.0000 | 0.0000 | 0.0000 | 0.0000 | forbidden |
| 2.043 | V1 (F p 95%) | C2 (Xe p 52% and F p 39%) | 0.0000, 0.0000, 0.0000 | 0.0000 | 0.0000 | 0.0000 | forbidden |
| 2.051 | V2 (F p 95%) | C2 (Xe p 52% and F p 39%) | 0.0000, 0.0000, 0.0000 | 0.0000 | 0.0000 | 0.0000 | forbidden |
| 2.089 | V3 (F p 96%) | C2 (Xe p 52% and F p 39%) | 0.0001, 0.0000, 0.0000 | 0.0000 | 0.0000 | 0.0000 | forbidden |
| 2.095 | V4 (F p 97%) | C2 (Xe p 52% and F p 39%) | 0.0000, 0.0010, 0.0028 | 0.0000 | 0.0006 | 0.0015 | weak |

The lowest transition, at (0, 0, 0.5), goes from F p 95% to Xe p 48% and F p 41%. It is forbidden. The lowest allowed one at the points listed lies 0.532 eV higher, at Γ.

#### The spectrum

These are rows of VASP's imaginary part, every 0.1 eV and then every 0.5, on the 7×4×2 mesh, from just under the gap, before any shift.

```
  frequency dependent IMAGINARY DIELECTRIC FUNCTION (independent particle, no local field effects) density-density
     E(ev)      X         Y         Z        XY        YZ        ZX
    1.500000    0.000000    0.000000    0.000000    0.000000    0.000000    0.000000
    1.600000    0.000000    0.000000    0.000000    0.000000    0.000000    0.000000
    1.700000    0.000000    0.000000    0.000000    0.000000    0.000000    0.000000
    1.800000    0.000090    0.000478    0.000358   -0.000044   -0.000094    0.000020
    1.900000    0.004278    0.003811    0.007253   -0.000362   -0.001087    0.000265
    2.000000    0.018731    0.031585    0.062215   -0.000827    0.022316    0.001481
    2.100000    0.035156    0.083769    0.256379   -0.003151    0.057317    0.003127
    2.200000    0.046602    0.077507    0.294848    0.000724    0.004149    0.003966
    2.300000    0.071078    0.162154    0.789504    0.003005   -0.062649    0.004865
    2.400000    0.102694    0.181134    0.765434    0.001879   -0.029424   -0.002303
    2.500000    0.129965    0.245144    0.668961    0.004693   -0.140983   -0.004049
    2.600000    0.085686    0.275991    1.049589   -0.007146   -0.374744   -0.009677
    2.700000    0.051557    0.231837    0.923009    0.004707   -0.302962   -0.013227
    2.800000    0.051506    0.154002    0.540679   -0.003156   -0.163544    0.031619
    2.900000    0.031117    0.108862    0.595436   -0.000086   -0.183697    0.006649
    3.000000    0.006018    0.095876    0.501870    0.001082   -0.182287    0.000765
    3.100000    0.000680    0.007125    0.031710    0.000200   -0.011744    0.000083
    3.200000    0.007387    0.011386    0.028408   -0.000124   -0.011531   -0.000161
    3.300000    0.016152    0.018250    0.001541   -0.000255   -0.004384   -0.000225
    3.400000    0.028190    0.028656    0.002515    0.000835   -0.006881   -0.000307
    3.500000    0.032643    0.059312    0.003707    0.001308   -0.010929    0.000082
    3.600000    0.035136    0.108649    0.004725    0.002265   -0.015996    0.000541
    3.700000    0.045965    0.178688    0.010970   -0.001100   -0.028517    0.001047
    3.800000    0.049051    0.185775    0.019326   -0.004626   -0.036865    0.000119
    3.900000    0.036348    0.211421    0.029442   -0.002753   -0.048657    0.001165
    4.000000    0.032004    0.279772    0.061691    0.006898   -0.082226   -0.001315
    4.100000    0.032748    0.288158    0.058104    0.003642   -0.082547   -0.001175
    4.200000    0.050089    0.381055    0.070098   -0.000961   -0.126665    0.000227
    4.300000    0.095171    0.624271    0.120248   -0.004568   -0.231003    0.000074
    4.400000    0.114184    0.776592    0.153445   -0.006336   -0.293202    0.003838
    4.500000    0.099787    0.699879    0.186152   -0.004589   -0.290182    0.003813
    4.600000    0.049898    0.449763    0.100707   -0.006775   -0.180014    0.002159
    4.700000    0.030921    0.374458    0.085707   -0.004271   -0.158321    0.002928
    4.800000    0.018676    0.538670    0.149357    0.006799   -0.260229   -0.002934
    4.900000    0.016498    0.730073    0.207760    0.001444   -0.357432   -0.000513
    5.000000    0.009323    0.381113    0.137980   -0.004076   -0.212890    0.001891
    5.100000    0.005350    0.270538    0.101878   -0.002232   -0.155326    0.001154
    5.200000    0.414915    1.038399    0.256302    0.011535    0.139899    0.005249
    5.300000    0.295980    0.636817    0.206324    0.012418   -0.059067    0.000314
    5.400000    0.310195    2.729938    0.914022   -0.022440   -1.251856    0.037537
    5.500000    0.463105    4.987863    1.635850    0.086654   -2.412886    0.030344
    5.600000    0.396575    7.145329    1.984490   -0.015676   -3.252715   -0.066553
    5.700000    0.420496   10.007187    2.735621   -0.039824   -4.730873    0.037477
    5.800000    0.620518   11.708023    3.543556   -0.044439   -5.741611    0.047961
    5.900000    0.363776   10.748192    3.550291   -0.017838   -5.803433   -0.010282
    6.000000    0.185408    9.312302    3.780201   -0.119374   -5.730580    0.076192
    6.100000    0.160726   11.386346    4.273114    0.026558   -6.764462   -0.022615
    6.200000    0.123172    7.066632    2.396338    0.087231   -4.037852   -0.040511
    6.300000    0.060292    5.384868    1.615762   -0.025563   -2.906071    0.007527
    6.400000    0.056996    6.120721    2.014032    0.022973   -3.482067   -0.016033
    6.500000    0.040500    5.859380    1.940216   -0.089461   -3.345594    0.054753
    6.600000    0.051506    5.238795    1.796257   -0.029330   -3.037893    0.018721
    6.700000    0.084825    2.782076    0.945054   -0.049070   -1.587177    0.024142
    6.800000    0.151113    3.633755    1.230346    0.014015   -2.040808   -0.016946
    6.900000    0.205945    1.782725    0.610508    0.000901   -0.905226   -0.007342
    7.000000    0.263574    0.662522    0.306914    0.003223   -0.236030   -0.003923
    7.100000    0.315293    0.511558    0.409620    0.010629   -0.191866    0.003315
    7.200000    0.276186    0.480570    0.482116    0.007882   -0.179409    0.005870
    7.300000    0.281956    0.311549    0.413613    0.004060   -0.065312    0.002648
    7.400000    0.327560    0.306180    0.460756   -0.002573   -0.067754    0.000317
    7.500000    0.353751    0.390865    0.630757   -0.000904   -0.174004    0.006402
    7.600000    0.351049    0.385338    0.689550    0.006132   -0.195481   -0.001711
    7.700000    0.340247    0.299175    0.568797   -0.002852   -0.097961    0.000709
    7.800000    0.295949    0.296936    0.588691   -0.000242   -0.084711    0.000821
    7.900000    0.353787    0.369992    0.648203    0.003683   -0.039789    0.003785
    8.000000    0.405973    0.386872    0.766323   -0.007385   -0.047420    0.002206
    8.100000    0.450410    0.330702    0.926118    0.004115   -0.010062    0.009469
    8.200000    0.494308    0.293980    0.916981   -0.006649    0.044923   -0.031636
    8.300000    0.602874    0.259256    0.762854    0.009906   -0.010636   -0.008489
    8.400000    0.599976    0.257944    0.619801    0.002047    0.007819   -0.006934
    8.500000    0.653770    0.342546    0.388101   -0.000568   -0.006119    0.003894
    8.600000    0.667192    0.354399    0.369895    0.004985   -0.002983    0.000145
    8.700000    0.690310    0.357539    0.471294    0.000509   -0.010646    0.007695
    8.800000    0.763819    0.379144    0.576173    0.002716   -0.029250   -0.007404
    8.900000    0.868618    0.358594    0.657284   -0.010353   -0.001754   -0.005744
    9.000000    1.078444    0.433268    0.489720   -0.012280    0.034310    0.000264
    9.100000    1.271630    0.585603    0.795520    0.001624    0.081680   -0.008952
    9.200000    1.258330    0.688791    0.800535   -0.004045    0.092275   -0.009099
    9.300000    1.238793    0.633650    0.777868    0.004808    0.155088    0.001486
    9.400000    1.433293    0.606192    0.978877   -0.004916    0.131610   -0.012963
    9.500000    1.335430    0.546647    0.897686   -0.001465    0.133880   -0.009664
    9.600000    1.530837    0.739915    0.873245   -0.014198    0.152452   -0.007115
    9.700000    1.749054    0.626574    1.566074    0.000698    0.453608   -0.041586
    9.800000    1.750301    0.489249    1.516758    0.021192    0.358037    0.058739
    9.900000    1.857716    0.591200    1.836097   -0.024505    0.606480   -0.065481
   10.000000    1.462685    0.514825    1.337313    0.013489    0.365731    0.042302
   10.100000    1.352929    0.602399    1.299728    0.002980    0.332212    0.009929
   10.200000    1.240381    0.576277    1.040902    0.011087    0.234346   -0.003830
   10.300000    1.224287    0.552446    1.049898   -0.019872    0.185024    0.003939
   10.400000    1.204922    0.538584    0.881091    0.001045    0.170236    0.015528
   10.500000    1.336511    0.721468    1.003636   -0.008178    0.135835    0.013941
   10.600000    1.510501    0.913190    1.291044   -0.017125    0.170465   -0.026044
   10.700000    1.438616    0.922045    1.513988    0.028122    0.118490    0.006567
   10.800000    1.233323    0.674201    1.068645    0.002026    0.142792   -0.003335
   10.900000    1.251113    0.736928    1.096016   -0.019883    0.216380   -0.004518
   11.000000    1.255314    0.664405    1.120952   -0.006429    0.222296    0.008655
   11.100000    1.476246    0.794869    1.327563   -0.001418    0.165123    0.009031
   11.200000    1.549546    0.854111    1.329092    0.001587    0.196481   -0.020990
   11.300000    1.668526    0.995404    1.276131    0.007066    0.269422   -0.004398
   11.400000    1.778466    1.081806    1.349080   -0.006016    0.265528    0.013717
   11.500000    1.796228    1.370155    1.362219   -0.005325    0.295661    0.000342
   11.600000    1.806836    1.199530    1.342759   -0.028717    0.298121   -0.019050
   11.700000    2.005509    1.782551    1.652805   -0.026123    0.243515   -0.014342
   12.000000    2.136079    1.723871    1.455750   -0.055493    0.258363   -0.028051
   12.500000    2.939747    3.033138    1.627617   -0.009280   -0.240890    0.011912
   13.000000    2.649794    2.736581    2.239687   -0.008501    0.132405   -0.008287
   13.500000    1.960119    2.468564    2.559274   -0.027614    0.488414   -0.015799
   14.000000    1.879714    2.460535    2.161115   -0.007139   -0.380404   -0.009027
   14.500000    1.467455    2.314120    1.720317   -0.022523   -0.528807   -0.010147
   15.000000    1.245288    2.096572    1.834096   -0.020229   -0.579882    0.003769
   15.500000    1.397308    1.930813    2.181095    0.018059   -0.228961   -0.000749
   16.000000    1.746352    1.446872    1.617120   -0.007041    0.186514    0.003461
   16.500000    1.729240    1.566329    2.105230    0.011425    0.105356    0.000924
   17.000000    1.800287    1.194021    1.290021   -0.012921    0.164354   -0.011144
   17.500000    1.090132    1.080867    1.295967   -0.001012    0.070754   -0.005067
   18.000000    1.374951    1.673600    1.614962    0.009888   -0.114772   -0.005289
   18.500000    1.699168    1.426979    1.700756    0.015677    0.283280    0.005682
   19.000000    1.756724    1.271906    1.966910   -0.004000    0.211101    0.044515
   19.500000    1.697648    1.305633    1.493447    0.006680    0.231780    0.009974
   20.000000    1.736800    1.366540    1.641727    0.014818    0.159927   -0.007937
   20.500000    1.443163    1.247889    1.589888    0.039267    0.299180    0.001705
   21.000000    1.214317    1.081104    1.139127   -0.001792    0.070289   -0.001333
   21.500000    1.264895    1.352997    1.106950   -0.008090    0.026177   -0.004202
   22.000000    1.131751    1.051742    0.994419    0.014708    0.031098    0.001741
   22.500000    0.874648    0.835828    0.833562    0.000407    0.037502   -0.001820
   23.000000    0.963053    0.939202    0.789526   -0.008418    0.032627   -0.003453
   23.500000    0.922145    0.690173    0.694746   -0.004068    0.003623   -0.001929
```

Every transition under 30 eV was moved up by the 1.434 eV that brings the gap to HSE06's, with its dipole kept, and ε₁ was found again. That takes the mean static permittivity from 2.74 to 2.49, with principal values from 2.08 to 3.30.

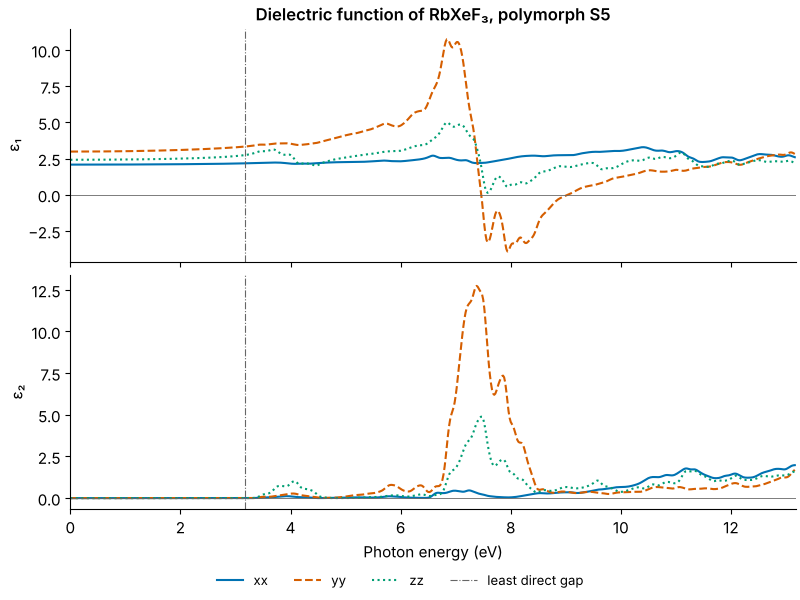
The real (top) and imaginary (bottom) diagonal parts of the dielectric tensor from independent transitions in r²SCAN+rVV10, moved up by 1.43 eV to HSE06's gap, smoothed by 0.05 eV.

The table gives the tensor that results, in the axes above, each value as a mean over 0.02 eV. The complex index is n + ik = √ε, the absorption coefficient is α = 4πk/λ, and the reflectance face on is |(√ε − 1)/(√ε + 1)|². In the table n, k and α are those of the mean of the tensor's diagonal, and R is the mean over its three principal polarisations.

| Energy (eV) | ε₁ xx | ε₁ yy | ε₁ zz | ε₁ xy | ε₁ xz | ε₁ yz | ε₂ xx | ε₂ yy | ε₂ zz | ε₂ xy | ε₂ xz | ε₂ yz | n | k | α (1/µm) | R (%) |
| --- | --- | --- | --- | --- | --- | --- | --- | --- | --- | --- | --- | --- | --- | --- | --- | --- |
| 0.0 | 2.08 | 2.98 | 2.42 | 0.00 | 0.00 | -0.52 | 0.00 | 0.00 | 0.00 | 0.00 | 0.00 | 0.00 | 1.579 | 0.000 | 0.00 | 5.0 |
| 0.5 | 2.08 | 2.99 | 2.42 | 0.00 | 0.00 | -0.53 | 0.00 | 0.00 | 0.00 | 0.00 | 0.00 | 0.00 | 1.581 | 0.000 | 0.00 | 5.0 |
| 1.0 | 2.09 | 3.01 | 2.44 | 0.00 | 0.00 | -0.53 | 0.00 | 0.00 | 0.00 | 0.00 | 0.00 | 0.00 | 1.585 | 0.000 | 0.00 | 5.1 |
| 1.5 | 2.10 | 3.04 | 2.46 | 0.00 | 0.00 | -0.55 | 0.00 | 0.00 | 0.00 | 0.00 | 0.00 | 0.00 | 1.592 | 0.000 | 0.00 | 5.2 |
| 2.0 | 2.11 | 3.09 | 2.50 | 0.00 | 0.00 | -0.57 | 0.00 | 0.00 | 0.00 | 0.00 | 0.00 | 0.00 | 1.602 | 0.000 | 0.00 | 5.3 |
| 2.2 | 2.12 | 3.12 | 2.52 | 0.00 | 0.00 | -0.58 | 0.00 | 0.00 | 0.00 | 0.00 | 0.00 | 0.00 | 1.608 | 0.000 | 0.00 | 5.4 |
| 2.3 | 2.12 | 3.14 | 2.53 | 0.00 | 0.00 | -0.59 | 0.00 | 0.00 | 0.00 | 0.00 | 0.00 | 0.00 | 1.611 | 0.000 | 0.00 | 5.4 |
| 2.4 | 2.12 | 3.15 | 2.54 | 0.00 | 0.00 | -0.60 | 0.00 | 0.00 | 0.00 | 0.00 | 0.00 | 0.00 | 1.614 | 0.000 | 0.00 | 5.5 |
| 2.5 | 2.13 | 3.17 | 2.56 | 0.00 | 0.00 | -0.60 | 0.00 | 0.00 | 0.00 | 0.00 | 0.00 | 0.00 | 1.618 | 0.000 | 0.00 | 5.5 |
| 2.6 | 2.13 | 3.19 | 2.57 | 0.00 | 0.00 | -0.61 | 0.00 | 0.00 | 0.00 | 0.00 | 0.00 | 0.00 | 1.622 | 0.000 | 0.00 | 5.6 |
| 2.7 | 2.14 | 3.21 | 2.59 | 0.00 | 0.00 | -0.62 | 0.00 | 0.00 | 0.00 | 0.00 | 0.00 | 0.00 | 1.627 | 0.000 | 0.00 | 5.6 |
| 2.8 | 2.14 | 3.23 | 2.61 | 0.00 | 0.00 | -0.63 | 0.00 | 0.00 | 0.00 | 0.00 | 0.00 | 0.00 | 1.632 | 0.000 | 0.00 | 5.7 |
| 2.9 | 2.15 | 3.25 | 2.64 | 0.00 | 0.00 | -0.64 | 0.00 | 0.00 | 0.00 | 0.00 | 0.00 | 0.00 | 1.637 | 0.000 | 0.00 | 5.8 |
| 3.0 | 2.16 | 3.28 | 2.67 | 0.00 | 0.00 | -0.65 | 0.00 | 0.00 | 0.00 | 0.00 | 0.00 | 0.00 | 1.643 | 0.000 | 0.00 | 5.9 |
| 3.1 | 2.16 | 3.31 | 2.71 | 0.00 | 0.00 | -0.66 | 0.00 | 0.00 | 0.00 | 0.00 | 0.00 | 0.00 | 1.651 | 0.000 | 0.00 | 6.0 |
| 3.2 | 2.17 | 3.34 | 2.76 | 0.00 | 0.00 | -0.67 | 0.00 | 0.00 | 0.00 | 0.00 | 0.00 | 0.00 | 1.660 | 0.000 | 0.00 | 6.1 |
| 3.3 | 2.19 | 3.38 | 2.83 | 0.00 | 0.00 | -0.69 | 0.00 | 0.00 | 0.00 | 0.00 | 0.00 | 0.00 | 1.673 | 0.001 | 0.03 | 6.3 |
| 3.4 | 2.21 | 3.45 | 2.95 | 0.00 | 0.00 | -0.68 | 0.01 | 0.01 | 0.02 | 0.00 | 0.00 | 0.00 | 1.694 | 0.004 | 0.13 | 6.5 |
| 3.5 | 2.21 | 3.45 | 3.01 | 0.00 | 0.00 | -0.75 | 0.03 | 0.11 | 0.26 | 0.00 | 0.00 | 0.08 | 1.701 | 0.039 | 1.39 | 6.7 |
| 3.6 | 2.22 | 3.48 | 3.03 | 0.00 | 0.00 | -0.81 | 0.04 | 0.07 | 0.26 | 0.00 | 0.00 | 0.02 | 1.706 | 0.037 | 1.34 | 6.7 |
| 3.7 | 2.23 | 3.56 | 3.27 | 0.00 | 0.00 | -0.87 | 0.06 | 0.10 | 0.49 | 0.00 | 0.01 | -0.04 | 1.739 | 0.063 | 2.35 | 7.2 |
| 3.8 | 2.22 | 3.55 | 2.88 | 0.00 | -0.01 | -0.85 | 0.09 | 0.16 | 0.75 | 0.00 | 0.00 | -0.02 | 1.701 | 0.098 | 3.78 | 6.8 |
| 3.9 | 2.19 | 3.57 | 2.72 | 0.00 | 0.00 | -0.94 | 0.12 | 0.21 | 0.67 | 0.00 | -0.01 | -0.09 | 1.685 | 0.099 | 3.91 | 6.5 |
| 4.0 | 2.15 | 3.54 | 2.88 | -0.01 | 0.00 | -1.00 | 0.11 | 0.26 | 0.81 | 0.00 | -0.01 | -0.24 | 1.694 | 0.116 | 4.69 | 6.7 |
| 4.1 | 2.14 | 3.45 | 2.27 | 0.01 | 0.00 | -0.73 | 0.07 | 0.28 | 1.15 | 0.00 | -0.01 | -0.39 | 1.626 | 0.153 | 6.36 | 6.1 |
| 4.2 | 2.15 | 3.46 | 2.16 | -0.01 | 0.03 | -0.68 | 0.05 | 0.15 | 0.50 | 0.00 | 0.01 | -0.14 | 1.611 | 0.073 | 3.09 | 5.5 |
| 4.3 | 2.14 | 3.48 | 2.17 | 0.00 | -0.01 | -0.71 | 0.05 | 0.12 | 0.53 | 0.00 | 0.01 | -0.15 | 1.613 | 0.072 | 3.13 | 5.5 |
| 4.4 | 2.16 | 3.56 | 2.14 | 0.00 | 0.00 | -0.72 | 0.01 | 0.09 | 0.49 | 0.00 | 0.00 | -0.17 | 1.619 | 0.061 | 2.72 | 5.6 |
| 4.5 | 2.19 | 3.59 | 2.00 | 0.00 | 0.00 | -0.66 | 0.00 | 0.01 | 0.06 | 0.00 | 0.00 | -0.02 | 1.610 | 0.008 | 0.34 | 5.4 |
| 4.6 | 2.21 | 3.71 | 2.22 | 0.00 | 0.00 | -0.75 | 0.00 | 0.01 | 0.07 | 0.00 | 0.00 | -0.03 | 1.648 | 0.009 | 0.40 | 5.9 |
| 4.7 | 2.23 | 3.81 | 2.35 | 0.00 | 0.00 | -0.82 | 0.01 | 0.02 | 0.00 | 0.00 | 0.00 | 0.00 | 1.672 | 0.003 | 0.15 | 6.2 |
| 4.8 | 2.25 | 3.90 | 2.44 | 0.00 | 0.00 | -0.87 | 0.02 | 0.02 | 0.00 | 0.00 | 0.00 | -0.01 | 1.692 | 0.005 | 0.24 | 6.4 |
| 4.9 | 2.25 | 4.01 | 2.51 | 0.00 | 0.00 | -0.91 | 0.04 | 0.05 | 0.00 | 0.00 | 0.00 | -0.01 | 1.710 | 0.009 | 0.42 | 6.7 |
| 5.0 | 2.26 | 4.11 | 2.57 | 0.00 | 0.00 | -0.96 | 0.03 | 0.09 | 0.00 | 0.00 | 0.00 | -0.01 | 1.726 | 0.013 | 0.65 | 6.9 |
| 5.1 | 2.27 | 4.20 | 2.63 | -0.01 | 0.00 | -1.02 | 0.04 | 0.15 | 0.01 | 0.00 | 0.00 | -0.02 | 1.742 | 0.019 | 0.98 | 7.1 |
| 5.2 | 2.27 | 4.25 | 2.69 | 0.00 | 0.00 | -1.06 | 0.05 | 0.18 | 0.02 | 0.00 | 0.00 | -0.03 | 1.752 | 0.024 | 1.24 | 7.2 |
| 5.3 | 2.27 | 4.36 | 2.75 | 0.00 | 0.00 | -1.12 | 0.04 | 0.20 | 0.02 | -0.01 | 0.00 | -0.04 | 1.768 | 0.024 | 1.31 | 7.4 |
| 5.4 | 2.29 | 4.46 | 2.80 | 0.00 | 0.00 | -1.17 | 0.03 | 0.27 | 0.05 | 0.01 | 0.00 | -0.08 | 1.784 | 0.033 | 1.83 | 7.6 |
| 5.5 | 2.31 | 4.57 | 2.84 | -0.01 | 0.00 | -1.23 | 0.03 | 0.28 | 0.06 | 0.01 | 0.00 | -0.08 | 1.800 | 0.034 | 1.91 | 7.8 |
| 5.6 | 2.34 | 4.72 | 2.90 | -0.01 | 0.00 | -1.32 | 0.04 | 0.37 | 0.07 | 0.00 | 0.00 | -0.12 | 1.823 | 0.044 | 2.52 | 8.1 |
| 5.7 | 2.37 | 4.94 | 2.98 | -0.01 | 0.00 | -1.42 | 0.08 | 0.50 | 0.09 | 0.00 | 0.00 | -0.18 | 1.853 | 0.060 | 3.49 | 8.4 |
| 5.8 | 2.33 | 4.83 | 2.99 | -0.01 | 0.01 | -1.38 | 0.13 | 0.88 | 0.17 | 0.01 | 0.00 | -0.34 | 1.842 | 0.107 | 6.28 | 8.4 |
| 5.9 | 2.34 | 4.74 | 3.04 | 0.00 | 0.00 | -1.40 | 0.10 | 0.80 | 0.17 | 0.01 | 0.00 | -0.30 | 1.840 | 0.097 | 5.80 | 8.4 |
| 6.0 | 2.30 | 4.75 | 3.02 | -0.01 | 0.00 | -1.39 | 0.06 | 0.54 | 0.13 | -0.01 | 0.00 | -0.22 | 1.834 | 0.065 | 3.97 | 8.2 |
| 6.1 | 2.34 | 5.07 | 3.14 | 0.00 | 0.00 | -1.55 | 0.04 | 0.40 | 0.09 | 0.00 | 0.00 | -0.17 | 1.876 | 0.047 | 2.89 | 8.7 |
| 6.2 | 2.38 | 5.55 | 3.31 | 0.01 | 0.00 | -1.78 | 0.02 | 0.39 | 0.10 | 0.00 | 0.00 | -0.17 | 1.936 | 0.044 | 2.74 | 9.4 |
| 6.3 | 2.42 | 5.74 | 3.39 | -0.01 | 0.00 | -1.86 | 0.02 | 0.76 | 0.19 | 0.00 | 0.00 | -0.34 | 1.964 | 0.082 | 5.27 | 9.8 |
| 6.4 | 2.48 | 5.84 | 3.44 | -0.01 | 0.00 | -1.88 | 0.01 | 1.00 | 0.31 | -0.01 | 0.01 | -0.53 | 1.982 | 0.111 | 7.23 | 10.1 |
| 6.5 | 2.57 | 6.32 | 3.57 | 0.00 | 0.00 | -2.02 | 0.01 | 0.29 | 0.11 | 0.00 | 0.00 | -0.16 | 2.039 | 0.033 | 2.15 | 10.6 |
| 6.6 | 2.81 | 7.47 | 3.91 | 0.01 | 0.00 | -2.33 | 0.24 | 0.63 | 0.17 | 0.00 | 0.00 | 0.02 | 2.176 | 0.080 | 5.38 | 12.3 |
| 6.7 | 2.52 | 8.05 | 4.18 | 0.01 | 0.00 | -3.21 | 0.31 | 0.53 | 0.16 | 0.00 | 0.00 | 0.02 | 2.219 | 0.075 | 5.08 | 12.3 |
| 6.8 | 2.55 | 10.48 | 4.94 | -0.01 | 0.01 | -4.48 | 0.29 | 1.14 | 0.40 | 0.02 | 0.00 | -0.38 | 2.451 | 0.124 | 8.57 | 14.2 |
| 6.9 | 2.58 | 9.84 | 4.69 | 0.01 | -0.01 | -4.04 | 0.40 | 5.78 | 1.87 | 0.10 | -0.02 | -2.89 | 2.450 | 0.547 | 38.26 | 15.4 |
| 7.0 | 2.40 | 10.80 | 4.77 | -0.12 | -0.04 | -4.45 | 0.47 | 5.41 | 1.67 | 0.03 | -0.03 | -2.50 | 2.499 | 0.504 | 35.72 | 15.3 |
| 7.1 | 2.33 | 9.90 | 4.93 | -0.06 | 0.06 | -4.60 | 0.37 | 8.84 | 2.32 | -0.12 | -0.04 | -4.00 | 2.511 | 0.765 | 55.07 | 16.1 |
| 7.2 | 2.53 | 7.05 | 4.33 | 0.00 | 0.03 | -3.03 | 0.40 | 11.45 | 3.36 | -0.07 | 0.05 | -5.80 | 2.398 | 1.057 | 77.14 | 17.8 |
| 7.3 | 2.19 | 4.75 | 3.97 | 0.01 | -0.03 | -2.34 | 0.38 | 11.60 | 3.51 | -0.07 | 0.03 | -6.06 | 2.230 | 1.158 | 85.68 | 17.2 |
| 7.4 | 2.15 | 0.04 | 2.47 | 0.01 | 0.01 | 0.25 | 0.32 | 13.70 | 4.88 | -0.09 | 0.04 | -7.84 | 2.005 | 1.570 | 117.78 | 19.7 |
| 7.5 | 2.20 | -1.16 | 1.07 | 0.04 | -0.02 | 1.87 | 0.25 | 13.40 | 5.59 | 0.03 | -0.02 | -8.49 | 1.891 | 1.695 | 128.83 | 20.8 |
| 7.6 | 2.26 | -2.97 | 0.29 | 0.04 | -0.02 | 3.12 | 0.11 | 7.94 | 2.78 | 0.02 | -0.01 | -4.60 | 1.317 | 1.370 | 105.49 | 20.9 |
| 7.7 | 2.30 | -1.66 | 0.95 | -0.01 | 0.01 | 2.25 | 0.08 | 5.75 | 1.70 | -0.03 | 0.01 | -3.07 | 1.245 | 1.009 | 78.71 | 18.7 |
| 7.8 | 2.38 | -2.02 | 1.03 | 0.01 | 0.00 | 2.37 | 0.07 | 6.74 | 2.18 | 0.02 | -0.01 | -3.79 | 1.322 | 1.133 | 89.58 | 19.6 |
| 7.9 | 2.44 | -3.73 | 0.64 | -0.07 | 0.05 | 3.25 | 0.05 | 9.34 | 2.95 | -0.09 | 0.06 | -5.22 | 1.398 | 1.472 | 117.84 | 22.0 |
| 8.0 | 2.52 | -2.12 | 1.16 | 0.00 | 0.00 | 2.42 | 0.04 | 4.17 | 1.42 | -0.06 | 0.03 | -2.41 | 1.111 | 0.845 | 68.50 | 20.0 |
| 8.1 | 2.60 | -3.73 | 0.57 | 0.00 | 0.00 | 3.47 | 0.07 | 3.25 | 1.12 | -0.03 | 0.01 | -1.88 | 0.808 | 0.917 | 75.29 | 25.2 |
| 8.2 | 2.66 | -2.70 | 0.95 | 0.05 | -0.03 | 2.94 | 0.13 | 3.88 | 1.34 | -0.02 | 0.01 | -2.22 | 1.027 | 0.868 | 72.16 | 22.3 |
| 8.3 | 2.69 | -3.34 | 0.80 | 0.02 | 0.00 | 3.34 | 0.19 | 1.98 | 0.68 | 0.01 | -0.01 | -1.05 | 0.707 | 0.673 | 56.61 | 28.0 |
| 8.4 | 2.71 | -3.14 | 0.97 | 0.02 | 0.00 | 3.18 | 0.24 | 1.45 | 0.53 | -0.01 | 0.00 | -0.68 | 0.686 | 0.539 | 45.90 | 29.7 |
| 8.5 | 2.69 | -1.82 | 1.50 | 0.02 | 0.00 | 2.38 | 0.30 | 0.34 | 0.27 | 0.01 | 0.00 | -0.06 | 0.904 | 0.168 | 14.51 | 34.1 |
| 8.6 | 2.65 | -1.36 | 1.59 | 0.00 | 0.00 | 2.15 | 0.29 | 0.59 | 0.53 | 0.00 | 0.01 | -0.26 | 1.007 | 0.235 | 20.46 | 29.3 |
| 8.7 | 2.69 | -0.95 | 1.68 | 0.00 | 0.00 | 1.93 | 0.28 | 0.36 | 0.43 | 0.01 | 0.00 | -0.10 | 1.081 | 0.164 | 14.48 | 30.9 |
| 8.8 | 2.73 | -0.51 | 1.87 | 0.00 | 0.00 | 1.66 | 0.31 | 0.30 | 0.44 | 0.00 | 0.00 | -0.06 | 1.177 | 0.149 | 13.25 | 29.6 |
| 8.9 | 2.74 | -0.20 | 2.03 | 0.01 | 0.00 | 1.47 | 0.34 | 0.38 | 0.58 | 0.00 | 0.00 | -0.15 | 1.245 | 0.174 | 15.67 | 23.7 |
| 9.0 | 2.73 | -0.05 | 1.95 | 0.01 | -0.01 | 1.45 | 0.34 | 0.38 | 0.67 | 0.00 | 0.00 | -0.18 | 1.255 | 0.186 | 16.93 | 21.6 |
| 9.1 | 2.73 | 0.09 | 1.89 | 0.00 | 0.00 | 1.44 | 0.36 | 0.35 | 0.63 | 0.00 | 0.01 | -0.15 | 1.266 | 0.176 | 16.25 | 21.2 |
| 9.2 | 2.78 | 0.32 | 2.02 | 0.01 | -0.01 | 1.34 | 0.29 | 0.29 | 0.58 | 0.00 | 0.00 | -0.09 | 1.314 | 0.146 | 13.66 | 19.2 |
| 9.3 | 2.87 | 0.51 | 2.10 | 0.00 | 0.00 | 1.28 | 0.34 | 0.35 | 0.63 | 0.01 | 0.00 | -0.06 | 1.361 | 0.161 | 15.18 | 15.0 |
| 9.4 | 2.93 | 0.60 | 2.20 | 0.00 | 0.00 | 1.19 | 0.38 | 0.37 | 0.71 | -0.01 | 0.00 | -0.04 | 1.392 | 0.175 | 16.71 | 12.0 |
| 9.5 | 2.96 | 0.64 | 2.20 | 0.01 | 0.00 | 1.17 | 0.47 | 0.38 | 0.82 | 0.01 | 0.01 | -0.04 | 1.404 | 0.198 | 19.05 | 11.0 |
| 9.6 | 2.94 | 0.77 | 1.86 | -0.01 | -0.04 | 1.08 | 0.55 | 0.31 | 1.30 | 0.00 | -0.02 | 0.09 | 1.386 | 0.259 | 25.22 | 9.2 |
| 9.7 | 3.02 | 0.85 | 1.88 | 0.01 | -0.01 | 1.01 | 0.57 | 0.29 | 0.65 | 0.00 | -0.01 | -0.02 | 1.396 | 0.181 | 17.77 | 7.8 |
| 9.8 | 3.01 | 1.04 | 1.81 | 0.00 | 0.00 | 0.98 | 0.55 | 0.21 | 0.65 | 0.01 | 0.00 | 0.01 | 1.408 | 0.168 | 16.65 | 6.3 |
| 9.9 | 3.02 | 1.17 | 1.87 | 0.00 | 0.00 | 0.92 | 0.66 | 0.33 | 0.48 | 0.00 | 0.00 | 0.01 | 1.432 | 0.172 | 17.28 | 5.6 |
| 10.0 | 3.03 | 1.23 | 2.09 | 0.00 | 0.00 | 0.91 | 0.66 | 0.35 | 0.36 | 0.00 | 0.00 | -0.01 | 1.463 | 0.156 | 15.83 | 5.3 |
| 10.1 | 3.08 | 1.30 | 2.30 | 0.00 | 0.00 | 0.87 | 0.67 | 0.35 | 0.43 | 0.00 | 0.00 | 0.00 | 1.501 | 0.161 | 16.45 | 5.3 |
| 10.2 | 3.16 | 1.38 | 2.35 | 0.00 | -0.01 | 0.86 | 0.73 | 0.38 | 0.53 | 0.00 | 0.00 | -0.02 | 1.526 | 0.179 | 18.51 | 5.6 |
| 10.3 | 3.23 | 1.45 | 2.35 | -0.01 | 0.00 | 0.88 | 0.82 | 0.37 | 0.68 | -0.01 | 0.00 | -0.01 | 1.543 | 0.202 | 21.11 | 5.8 |
| 10.4 | 3.31 | 1.60 | 2.33 | 0.01 | 0.00 | 0.88 | 0.99 | 0.39 | 0.56 | -0.01 | -0.01 | 0.03 | 1.566 | 0.207 | 21.79 | 5.9 |
| 10.5 | 3.22 | 1.70 | 2.62 | 0.01 | 0.00 | 0.87 | 1.21 | 0.52 | 0.67 | 0.00 | 0.00 | 0.06 | 1.605 | 0.249 | 26.55 | 6.5 |
| 10.6 | 3.06 | 1.68 | 2.42 | 0.00 | 0.00 | 0.85 | 1.29 | 0.69 | 0.89 | 0.00 | 0.00 | 0.09 | 1.574 | 0.303 | 32.57 | 6.6 |
| 10.7 | 3.04 | 1.60 | 2.59 | 0.00 | 0.00 | 0.84 | 1.25 | 0.67 | 0.72 | 0.00 | 0.01 | 0.13 | 1.577 | 0.279 | 30.24 | 6.4 |
| 10.8 | 3.05 | 1.59 | 2.60 | 0.00 | -0.01 | 0.78 | 1.42 | 0.63 | 1.01 | 0.00 | -0.01 | 0.14 | 1.586 | 0.322 | 35.20 | 6.8 |
| 10.9 | 2.91 | 1.62 | 2.48 | 0.00 | 0.00 | 0.76 | 1.34 | 0.59 | 0.97 | -0.01 | 0.00 | 0.14 | 1.560 | 0.310 | 34.20 | 6.4 |
| 11.0 | 3.04 | 1.79 | 2.66 | 0.01 | 0.01 | 0.82 | 1.39 | 0.59 | 0.85 | -0.01 | -0.01 | 0.13 | 1.607 | 0.294 | 32.76 | 6.8 |
| 11.1 | 2.99 | 1.64 | 3.09 | 0.00 | -0.01 | 0.95 | 1.63 | 0.65 | 1.18 | 0.01 | 0.00 | 0.29 | 1.641 | 0.351 | 39.48 | 7.6 |
| 11.2 | 2.67 | 1.66 | 2.46 | 0.02 | 0.06 | 0.64 | 1.91 | 0.52 | 1.77 | 0.01 | 0.02 | 0.46 | 1.570 | 0.446 | 50.68 | 7.6 |
| 11.3 | 2.65 | 1.84 | 2.49 | -0.01 | -0.03 | 0.71 | 1.73 | 0.55 | 1.65 | -0.02 | -0.05 | 0.51 | 1.580 | 0.414 | 47.38 | 7.4 |
| 11.4 | 2.27 | 1.85 | 1.97 | 0.01 | 0.03 | 0.37 | 1.65 | 0.54 | 1.57 | 0.01 | 0.03 | 0.50 | 1.486 | 0.422 | 48.75 | 6.7 |
| 11.5 | 2.23 | 1.92 | 1.98 | 0.00 | -0.01 | 0.36 | 1.44 | 0.59 | 1.35 | -0.01 | 0.01 | 0.35 | 1.480 | 0.380 | 44.33 | 6.0 |
| 11.6 | 2.29 | 1.94 | 1.86 | 0.00 | -0.02 | 0.31 | 1.33 | 0.59 | 1.20 | 0.01 | 0.00 | 0.27 | 1.467 | 0.354 | 41.62 | 5.6 |
| 11.7 | 2.44 | 2.04 | 2.14 | -0.01 | 0.00 | 0.37 | 1.17 | 0.51 | 0.93 | 0.00 | -0.01 | 0.17 | 1.512 | 0.287 | 34.00 | 5.4 |
| 11.8 | 2.55 | 2.12 | 2.00 | 0.01 | 0.01 | 0.26 | 1.18 | 0.54 | 1.09 | -0.01 | 0.01 | 0.29 | 1.522 | 0.308 | 36.82 | 5.7 |
| 11.9 | 2.56 | 2.24 | 2.26 | 0.00 | -0.01 | 0.26 | 1.40 | 0.73 | 1.10 | 0.00 | 0.01 | 0.18 | 1.571 | 0.342 | 41.28 | 6.6 |
| 12.0 | 2.64 | 2.27 | 2.40 | 0.00 | -0.02 | 0.36 | 1.37 | 0.86 | 1.14 | -0.01 | -0.01 | 0.18 | 1.600 | 0.352 | 42.78 | 7.0 |
| 12.1 | 2.42 | 2.13 | 2.25 | 0.02 | 0.00 | 0.30 | 1.51 | 0.94 | 1.46 | 0.02 | 0.02 | 0.13 | 1.561 | 0.417 | 51.11 | 7.2 |
| 12.2 | 2.40 | 2.06 | 2.09 | -0.01 | 0.00 | 0.35 | 1.24 | 0.73 | 1.02 | 0.00 | -0.01 | 0.16 | 1.514 | 0.328 | 40.60 | 5.8 |
| 12.3 | 2.55 | 2.26 | 2.22 | -0.02 | -0.01 | 0.39 | 1.22 | 0.64 | 1.11 | 0.00 | 0.00 | 0.17 | 1.562 | 0.317 | 39.51 | 6.2 |
| 12.4 | 2.67 | 2.31 | 2.32 | 0.01 | 0.00 | 0.32 | 1.21 | 0.66 | 1.05 | -0.02 | 0.01 | 0.22 | 1.589 | 0.306 | 38.51 | 6.5 |
| 12.5 | 2.81 | 2.51 | 2.42 | 0.00 | -0.01 | 0.29 | 1.38 | 0.74 | 1.23 | 0.01 | 0.01 | 0.20 | 1.642 | 0.340 | 43.01 | 7.4 |
| 12.6 | 2.77 | 2.60 | 2.30 | 0.01 | -0.02 | 0.34 | 1.57 | 0.81 | 1.38 | -0.01 | -0.02 | 0.19 | 1.643 | 0.381 | 48.68 | 7.8 |
| 12.7 | 2.78 | 2.69 | 2.27 | -0.01 | 0.01 | 0.34 | 1.64 | 0.96 | 1.27 | 0.00 | -0.02 | 0.22 | 1.653 | 0.390 | 50.20 | 8.0 |
| 12.8 | 2.70 | 2.75 | 2.34 | -0.03 | 0.00 | 0.29 | 1.80 | 1.10 | 1.31 | 0.02 | 0.01 | 0.26 | 1.665 | 0.422 | 54.74 | 8.5 |
| 12.9 | 2.65 | 2.83 | 2.27 | -0.01 | -0.01 | 0.28 | 1.78 | 1.26 | 1.40 | -0.03 | 0.00 | 0.26 | 1.667 | 0.443 | 57.89 | 8.8 |
| 13.0 | 2.73 | 2.76 | 2.31 | -0.01 | -0.02 | 0.24 | 1.65 | 1.18 | 1.32 | -0.02 | -0.02 | 0.29 | 1.665 | 0.415 | 54.68 | 8.4 |
| 13.1 | 2.69 | 3.06 | 2.38 | 0.00 | 0.00 | 0.12 | 1.97 | 1.45 | 1.57 | 0.00 | -0.02 | 0.32 | 1.716 | 0.485 | 64.38 | 9.9 |
| 13.5 | 2.57 | 2.84 | 2.19 | 0.06 | 0.05 | 0.07 | 2.21 | 1.85 | 1.51 | -0.03 | -0.01 | 0.29 | 1.684 | 0.551 | 75.39 | 10.3 |
| 14.0 | 1.78 | 1.77 | 2.58 | -0.01 | 0.00 | 0.24 | 2.67 | 2.82 | 1.67 | 0.01 | 0.00 | -0.07 | 1.610 | 0.742 | 105.32 | 13.0 |
| 14.5 | 1.30 | 1.91 | 2.46 | 0.04 | -0.01 | 0.47 | 2.54 | 2.62 | 2.33 | 0.00 | 0.00 | 0.28 | 1.584 | 0.788 | 115.77 | 13.6 |
| 15.0 | 1.04 | 1.30 | 1.34 | 0.01 | 0.01 | -0.44 | 1.71 | 2.28 | 2.25 | -0.03 | 0.00 | 0.27 | 1.349 | 0.770 | 117.12 | 12.0 |
| 15.5 | 0.86 | 1.42 | 1.12 | 0.02 | -0.01 | -0.21 | 1.78 | 2.65 | 2.06 | 0.01 | 0.02 | -0.34 | 1.337 | 0.810 | 127.21 | 12.6 |
| 16.0 | 0.88 | 0.68 | 1.18 | 0.01 | 0.02 | -0.04 | 1.38 | 2.23 | 1.72 | -0.01 | 0.00 | -0.57 | 1.207 | 0.737 | 119.55 | 10.6 |
| 16.5 | 1.37 | 0.40 | 1.15 | 0.00 | 0.00 | 0.49 | 1.29 | 2.14 | 1.85 | -0.01 | 0.00 | -0.58 | 1.222 | 0.720 | 120.48 | 11.3 |
| 17.0 | 1.47 | 0.39 | 1.32 | 0.01 | 0.00 | 0.55 | 1.59 | 1.78 | 1.83 | 0.00 | 0.01 | 0.01 | 1.243 | 0.697 | 120.10 | 11.6 |
| 17.5 | 1.44 | 0.38 | 1.20 | 0.01 | -0.01 | 0.40 | 1.73 | 1.38 | 1.69 | -0.01 | 0.01 | 0.15 | 1.204 | 0.665 | 117.91 | 10.7 |
| 18.0 | 1.24 | 0.62 | 0.78 | -0.02 | -0.01 | 0.26 | 1.96 | 1.62 | 2.28 | 0.02 | 0.00 | 0.04 | 1.230 | 0.794 | 144.85 | 12.5 |
| 18.5 | 0.39 | 0.40 | 0.63 | 0.02 | -0.01 | 0.22 | 1.94 | 1.26 | 1.28 | -0.01 | -0.02 | 0.12 | 1.010 | 0.739 | 138.66 | 12.2 |
| 19.0 | 0.87 | 0.60 | 0.87 | 0.00 | 0.01 | 0.18 | 1.16 | 1.14 | 1.36 | -0.01 | 0.01 | 0.11 | 1.056 | 0.577 | 111.04 | 7.6 |
| 19.5 | 1.08 | 0.60 | 0.92 | 0.00 | 0.01 | 0.30 | 1.35 | 1.37 | 1.49 | 0.00 | 0.00 | 0.05 | 1.122 | 0.626 | 123.70 | 8.9 |
| 20.0 | 1.08 | 0.40 | 0.90 | -0.02 | -0.01 | 0.17 | 1.76 | 1.40 | 1.76 | 0.01 | -0.01 | 0.32 | 1.144 | 0.718 | 145.63 | 11.1 |
| 20.5 | 0.67 | 0.60 | 0.46 | 0.01 | -0.05 | 0.17 | 1.75 | 1.26 | 2.06 | 0.02 | -0.01 | 0.18 | 1.087 | 0.777 | 161.47 | 12.3 |
| 21.0 | 0.45 | 0.53 | 0.49 | -0.01 | -0.01 | 0.08 | 1.75 | 1.33 | 1.59 | 0.00 | 0.01 | 0.24 | 1.031 | 0.756 | 160.84 | 12.2 |
| 21.5 | 0.47 | 0.42 | 0.35 | 0.00 | 0.01 | 0.04 | 1.69 | 1.33 | 1.59 | 0.00 | 0.01 | 0.17 | 1.003 | 0.768 | 167.33 | 12.8 |
| 22.0 | 0.25 | 0.20 | 0.14 | -0.02 | 0.00 | -0.07 | 1.55 | 1.27 | 1.64 | -0.01 | -0.01 | 0.32 | 0.920 | 0.806 | 179.77 | 15.1 |
| 22.5 | 0.13 | 0.31 | -0.01 | 0.00 | 0.01 | -0.12 | 1.24 | 1.08 | 1.06 | 0.00 | 0.00 | 0.05 | 0.800 | 0.705 | 160.79 | 14.6 |
| 23.0 | 0.15 | 0.11 | 0.04 | 0.01 | -0.01 | -0.06 | 1.29 | 1.41 | 1.13 | 0.02 | 0.00 | 0.03 | 0.831 | 0.767 | 178.85 | 15.7 |
| 23.5 | 0.02 | -0.12 | 0.00 | -0.01 | 0.00 | 0.05 | 1.09 | 1.10 | 1.00 | 0.01 | 0.01 | 0.00 | 0.719 | 0.741 | 176.47 | 17.9 |
| 24.0 | 0.09 | 0.09 | 0.05 | 0.00 | 0.00 | 0.00 | 0.85 | 0.85 | 0.84 | 0.00 | 0.00 | 0.05 | 0.681 | 0.621 | 151.12 | 15.2 |
| 24.5 | 0.19 | -0.01 | 0.02 | 0.00 | 0.01 | -0.02 | 0.98 | 0.96 | 0.83 | -0.01 | 0.00 | 0.04 | 0.703 | 0.655 | 162.63 | 15.7 |
| 25.0 | -0.13 | -0.07 | 0.01 | 0.00 | 0.00 | 0.01 | 0.78 | 0.67 | 0.64 | 0.00 | 0.00 | 0.01 | 0.565 | 0.617 | 156.41 | 20.1 |

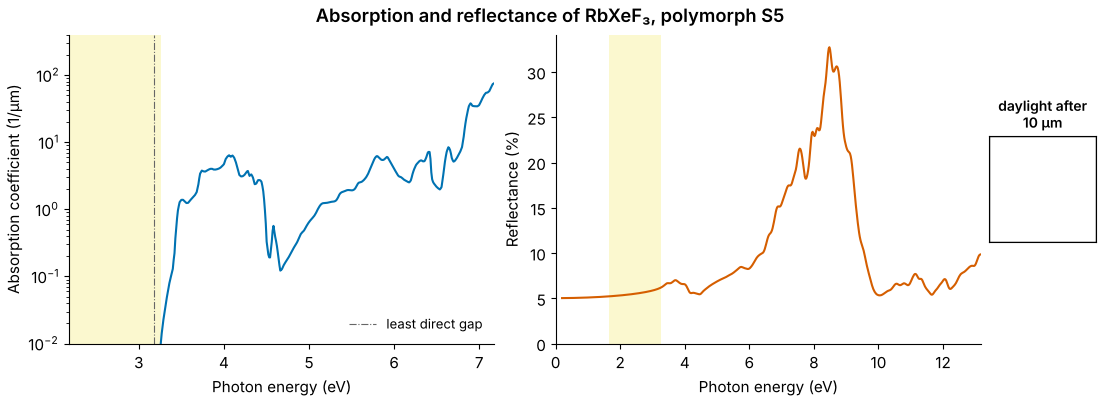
The absorption coefficient of the mean permittivity (left), and the reflectance face on as a mean over polarisations, smoothed by 0.05 eV (middle), moved up by 1.43 eV to HSE06's gap. Yellow marks the visible range. The square is the colour of daylight after 10 µm of the crystal, with no loss to reflection.

Daylight that has passed 10 µm of the crystal has the CIELAB coordinates L* 100, a* 0, b* 0, which is colourless. With no shift it has L* 22, a* 64, b* 36, which is dark red. Daylight and the eye are the CIE's standards, D65 and the observer of 1931. Excitons, which are left out, absorb below the gap, and so could colour it.

These are the most prominent peaks of the mean ε₂ between bands below 13 eV, after smoothing by 0.1 eV. The shares are those of the transitions within 0.25 eV of each, by the shells on which they start and end.

| Energy (eV) | ε₂ | Largest shares |
| --- | --- | --- |
| 4.04 | 0.40 | F p → Xe p 50% and F p → F p 38% |
| 5.86 | 0.32 | F p → Xe p 25%, Xe p → Xe p 25% and F p → F p 20% |
| 7.38 | 5.59 | F p → Xe p 46% and F p → F p 35% |
| 9.58 | 0.58 | F p → Xe d 22%, F p → F p 16% and F p → Rb d 16% |
| 11.26 | 1.28 | F p → Xe d 19%, F p → Rb d 13% and Xe p → Xe d 12% |

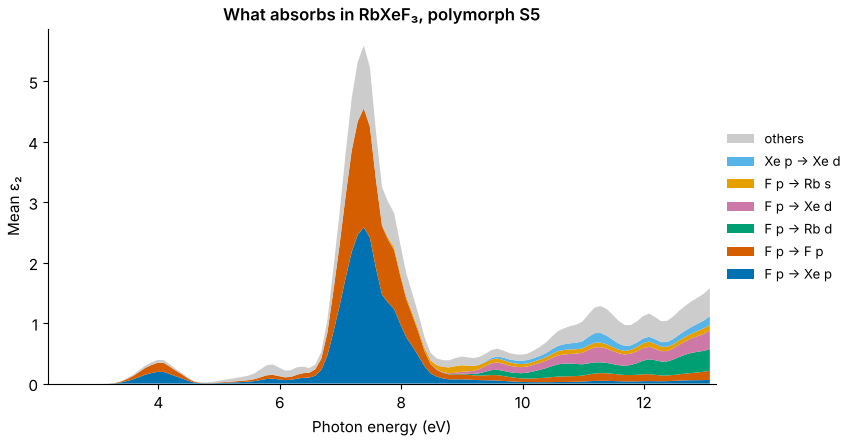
The mean ε₂, moved up by 1.43 eV to HSE06's gap, smoothed by 0.1 eV and split by the shells on which its transitions start and end. The shares are those at the coarser mesh's points, by the states' weights in the atoms' spheres.

#### Energy loss and films

A fast electron loses energy in proportion to −Im(1/ε), which peaks at a plasmon, where ε₁ passes through zero. A peak at which ε₁ stays far from zero comes from transitions between bands, and the main plasmon can lie above the range shown. Local fields, which are left out, move such peaks, and transitions above 30 eV count here only by their static part. The curve is highest near the end of its range, and isn't reliable there, since local fields can damp such a rise strongly and the calculated bands are running out.

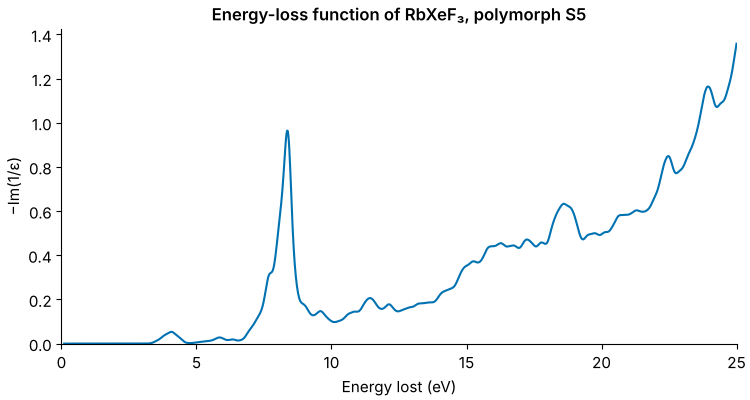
The loss function of the mean permittivity, as fast electrons would see it at small angles, moved up by 1.43 eV to HSE06's gap, smoothed by 0.1 eV.

| Peak (eV) | −Im(1/ε) | ε₁ there | ε₂ there |
| --- | --- | --- | --- |
| 8.36 | 0.96 | 0.26 | 0.88 |
| 18.60 | 0.63 | 0.56 | 1.29 |

A free-standing film of thickness d passes the share |(1 − r²) e^(iδ) / (1 − r² e^(2iδ))|² of the light, with r = (√ε − 1)/(√ε + 1) and δ = 2π √ε d/λ. The table gives it in %, for the mean permittivity.

| Wavelength (nm) | 50 nm | 200 nm | 1000 nm |
| --- | --- | --- | --- |
| 193 | 68.5 | 24.1 | 0.1 |
| 248 | 79.8 | 77.9 | 48.5 |
| 355 | 71.9 | 73.1 | 22.0 |
| 405 | 80.1 | 81.3 | 95.5 |
| 486 | 84.1 | 84.1 | 84.2 |
| 589 | 87.9 | 98.2 | 81.0 |
| 656 | 89.8 | 99.9 | 96.7 |
| 1064 | 95.5 | 82.8 | 99.9 |
| 1550 | 97.8 | 82.8 | 99.6 |
| 2500 | 99.1 | 89.7 | 89.1 |

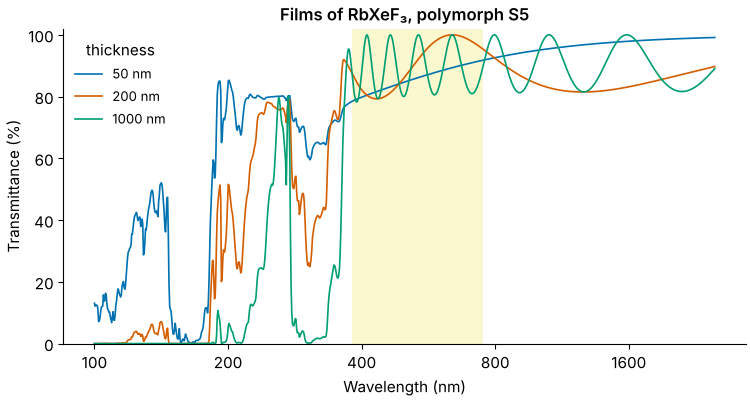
The transmittance of free-standing films of fine grains, with their interference fringes, moved up by 1.43 eV to HSE06's gap. Yellow marks the visible range.

#### Refractive index

Under the gap the principal indices are the roots of the tensor's eigenvalues, and the birefringence is the greatest less the least. The lattice's part, which lowers the index in the infrared, is left out.

| Wavelength (nm) | Least | Middle | Greatest | Mean | Birefringence |
| --- | --- | --- | --- | --- | --- |
| 405 | 1.470 | 1.506 | 1.928 | 1.635 | 0.458 |
| 486 | 1.460 | 1.480 | 1.885 | 1.608 | 0.425 |
| 589 | 1.454 | 1.469 | 1.860 | 1.594 | 0.406 |
| 656 | 1.452 | 1.465 | 1.850 | 1.589 | 0.399 |
| 1064 | 1.446 | 1.456 | 1.828 | 1.577 | 0.382 |
| 1550 | 1.444 | 1.453 | 1.821 | 1.573 | 0.377 |
| 2500 | 1.444 | 1.452 | 1.818 | 1.571 | 0.374 |
| 5000 | 1.443 | 1.451 | 1.816 | 1.570 | 0.373 |

The Abbe number is (n₅₈₉ − 1)/(n₄₈₆ − n₆₅₆) = 0.5941/0.01940 = 31. Infrared phonons and excitons, which are missing, would both lower it.

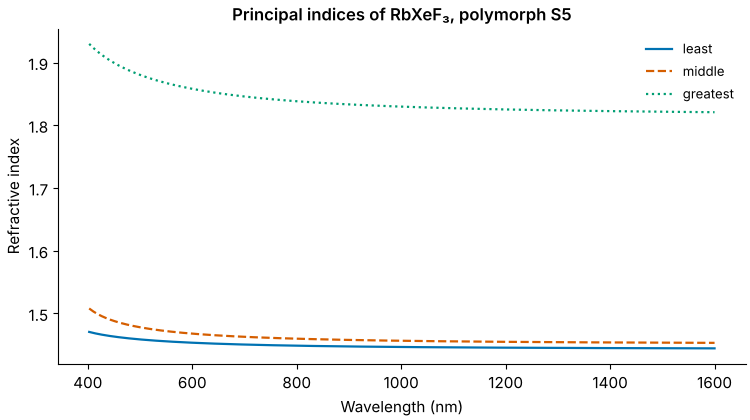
The three principal refractive indices where the crystal doesn't absorb by direct transitions, moved up by 1.43 eV to HSE06's gap. The lattice's part is left out.

Up to 2.38 eV the mean permittivity fits Sellmeier's form n² = 1.9362 + 0.5582 λ²/(λ² − 0.04448), with λ in µm, and misses by 6.1e-05 as a root mean square. From it come the group index, n − λ dn/dλ, and the dispersion of the group velocity, λ³/(2πc²) d²n/dλ². The lattice's part, which turns the dispersion negative in the infrared, is left out.

| Wavelength (nm) | Index | Group index | Dispersion (fs²/mm) |
| --- | --- | --- | --- |
| 589 | 1.605 | 1.664 | 217 |
| 656 | 1.600 | 1.644 | 179 |
| 1064 | 1.587 | 1.602 | 89 |
| 1550 | 1.583 | 1.589 | 57 |
| 2500 | 1.581 | 1.583 | 34 |

#### Excitons

The gap is indirect, so this is the exciton between the two band edges, and not the one that light makes directly. The band structure's run gave the edges' curvatures along x, y and z, as inverse masses in units of the free electron's: 0.459, 0.478, 0.000 for holes and 0.562, 0.115, 0.136 for electrons. Their means are 0.312 and 0.271, so the reduced mass is μ = 1/(0.312 + 0.271) = 1.714. With the electronic permittivity ε = 2.49, the hydrogen model binds an exciton by 13.606 eV × μ/ε² = 3749 meV, at a radius of 0.529 Å × ε/μ = 0.8 Å. That radius is under 8 Å, the least at which the model is trusted here, so the number only says that the exciton is tightly bound.

#### As a solar absorber

A film of thickness d with a mirror behind it absorbs the share 1 − exp(−2αd) of each energy in the standard spectrum AM1.5G (ASTM G173, 1000 W/m²), which gives its short-circuit current J. Its dark current is taken as the emission of a perfect absorber with its gap of 3.1397 eV, without spin–orbit coupling, at 300 K: J₀ = 2πq (kT)³ (x² + 2x + 2) exp(−x)/(h³c²) = 7.39e-47 mA/cm², with q the electron's charge and x the gap over kT. So a weak edge lowers the current, and isn't allowed to raise the open-circuit voltage, V = kT ln(J/J₀ + 1)/q. The efficiency is the greatest power on the diode's curve, J × V × the fill factor, over the sunlight's. All the sunlight above the gap would give 1.2 mA/cm² and 3.2%, which is Shockley and Queisser's limit. Defects, reflection and transport are left out.

| Thickness (nm) | J (mA/cm²) | Share of the light above the gap (%) | V (V) | Fill factor | Efficiency (%) |
| --- | --- | --- | --- | --- | --- |
| 50 | 0.10 | 9 | 2.688 | 0.946 | 0.3 |
| 100 | 0.18 | 15 | 2.702 | 0.946 | 0.5 |
| 200 | 0.30 | 25 | 2.715 | 0.947 | 0.8 |
| 500 | 0.47 | 38 | 2.726 | 0.947 | 1.2 |
| 1000 | 0.56 | 46 | 2.731 | 0.947 | 1.5 |
| 2000 | 0.63 | 52 | 2.734 | 0.947 | 1.6 |
| 5000 | 0.72 | 59 | 2.738 | 0.947 | 1.9 |

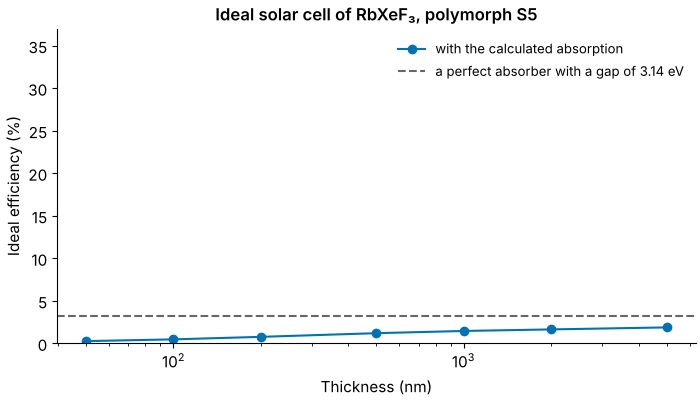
An ideal solar cell's efficiency against the film's thickness, with two passes of the light and a perfect absorber's dark current.

#### Error bars

Each value was found again from the coarser mesh's spectrum, and with the gap raised by its own error bar. Its error bar is the root of the sum of the two changes' squares. That covers the sampling of the Brillouin zone alone. The last column has each value with r²SCAN+rVV10's own gap, and so shows how much it hangs on the functional. Neither covers excitons, local fields or the lattice's motion.

|  | Finer mesh | Coarser mesh | Gap raised by its error bar | ± | With no shift |
| --- | --- | --- | --- | --- | --- |
| Mean electronic permittivity after the shift | 2.494 | 2.556 | 2.494 | 0.062 | 2.738 |
| Least principal permittivity | 2.082 | 2.141 | 2.082 | 0.059 | 2.208 |
| Greatest principal permittivity | 3.295 | 3.351 | 3.294 | 0.055 | 3.748 |
| Mean index at 589 nm | 1.5941 | 1.6138 | 1.5939 | 0.0198 | – |
| Birefringence at 589 nm without local fields | 0.4061 | 0.4004 | 0.4059 | 0.0057 | – |
| Abbe number | 30.6 | 32.2 | 30.7 | 1.6 | – |
| Energy at which absorption first reaches 1 per µm (eV) | 3.462 | 3.683 | 3.465 | 0.221 | 2.233 |
| Absorption 0.5 eV above the least direct gap (1/µm) | 1.79 | 0.96 | 1.80 | 0.83 | 1.07 |
| Absorption 1 eV above the least direct gap (1/µm) | 3.31 | 5.17 | 3.28 | 1.87 | 2.10 |
| Ideal solar efficiency of a 500 nm film (%) | 1.20 | 1.01 | 1.19 | 0.19 | 13.33 |
| Ideal solar efficiency of a 2 µm film (%) | 1.64 | 1.56 | 1.63 | 0.09 | 18.45 |
| Solar limit of a perfect absorber with the same gap (%) | 3.17 | 3.17 | 3.16 | 0.02 | 28.90 |
| Reflectance at 589 nm (%) | 5.35 | 5.61 | 5.35 | 0.26 | 7.11 |

The error bar of HSE06's gaps is the 0.0032 eV between its two meshes, and covers the mesh alone.

#### Limits

The shift rests on HSE06. Another hybrid can give another gap, which the error bars don't cover.

The exciton's radius is too small for the hydrogen model, so its binding is only a rough size.

Local fields differ between the axes, so they can change the birefringence by far more than its error bar here. A self-consistent response to a field includes them, and this spectrum doesn't.

HSE06's gap may not have fully settled, since a run with more cycles gives a slightly different one. The error bars don't cover that.



Further known sources of error: the limited number of empty bands; the electrons' incomplete convergence.

## Carrier masses of RbXeF3 (S5)

The bands are VASP's, in r²SCAN, with a Hubbard U where the polymorph has one.

The values are those of state S5, which stands for the polymorph.

### The bands

The cell, in Å, is the one relaxed in r²SCAN+rVV10, with 20 atoms. Tensors below are in its Cartesian frame, directions in square brackets are the nearest short multiples of its vectors, within 8°, and k-points are fractions of its reciprocal vectors.

```
    3.9394    -0.0001    -0.0110
    0.0012     8.1146    -0.0413
    0.0464     0.1845    13.3616
```

The density was found in r²SCAN without spin–orbit coupling, in VASP, with plane waves to 500 eV on a 7×3×2 mesh. rVV10, which serves the forces, is left out.

VASP printed these iterations, with the energy, its change and the residuals:

```
       N       E                     dE             d eps       ncg     rms          rms(c)
DAV:   1    -0.230084930926E+03   -0.23008E+03   -0.11091E+01  7128   0.369E+01    0.355E+01
DAV:   2    -0.240136921657E+03   -0.10052E+02   -0.14225E+02  6288   0.645E+01    0.235E+01
DAV:   3    -0.229932310866E+03    0.10205E+02   -0.19732E+01  6784   0.289E+01    0.106E+01
DAV:   4    -0.226802964271E+03    0.31293E+01   -0.14771E+01  6528   0.264E+01    0.335E+00
DAV:   5    -0.226842431497E+03   -0.39467E-01   -0.12987E+00  6040   0.569E+00    0.108E+01
DAV:   6    -0.226917603857E+03   -0.75172E-01   -0.74792E-01  6448   0.574E+00    0.110E+01
DAV:   7    -0.226653823236E+03    0.26378E+00   -0.23956E-01  6408   0.390E+00    0.753E+00
DAV:   8    -0.226581448600E+03    0.72375E-01   -0.30658E-01  6528   0.243E+00    0.536E+00
DAV:   9    -0.226567445175E+03    0.14003E-01   -0.24855E-02  6432   0.924E-01    0.365E+00
DAV:  10    -0.226543362286E+03    0.24083E-01   -0.24174E-02  6648   0.848E-01    0.395E-01
DAV:  11    -0.226538201505E+03    0.51608E-02   -0.11026E-02  6440   0.635E-01    0.105E+00
DAV:  12    -0.226536946874E+03    0.12546E-02   -0.24580E-03  6728   0.259E-01    0.125E+00
DAV:  13    -0.226536110117E+03    0.83676E-03   -0.10321E-03  6464   0.179E-01    0.168E+00
DAV:  14    -0.226535755930E+03    0.35419E-03   -0.52411E-04  6064   0.122E-01    0.137E+00
DAV:  15    -0.226535654641E+03    0.10129E-03   -0.10952E-04  3960   0.562E-02    0.117E+00
DAV:  16    -0.226535594291E+03    0.60351E-04   -0.19510E-04  4552   0.578E-02    0.626E-01
DAV:  17    -0.226535562022E+03    0.32269E-04   -0.37407E-05  2904   0.476E-02    0.527E-01
DAV:  18    -0.226535545032E+03    0.16990E-04   -0.31051E-04  4672   0.806E-02    0.655E-02
DAV:  19    -0.226535556323E+03   -0.11291E-04   -0.31171E-05  2928   0.445E-02    0.872E-02
DAV:  20    -0.226535556595E+03   -0.27204E-06   -0.14240E-05  2728   0.377E-02
   1 F= -.22653556E+03 E0= -.22653556E+03  d E =-.122421E-13
```

Transport needs the bands' slopes within a few kT of each edge, which a uniform mesh smooths over where a valley is narrow. So the levels were found on a 10×6×4 mesh, and its spacing was then halved, up to three times, wherever a band bends sharply near an edge. That gave 202 distinct k-points, 124 of them on the uniform mesh. 12 valence and 4 conduction bands come within 1.2 eV of the edges, and BoltzTraP2 fitted each by a Fourier series that reaches 99 Å in real space. The density, the levels and the fit took 824 s on 60 CPUs (Intel Xeon).

These are the levels in eV that VASP returned at the 160 k-points that come nearest to either edge, with the nearest first. V1 is the highest valence level and C1 the lowest conduction level.

| k | V3 | V2 | V1 | C1 | C2 | C3 |
| --- | --- | --- | --- | --- | --- | --- |
| (0.5, 0, 0) | −0.8098 | −0.7587 | −0.7584 | 1.5102 | 1.5105 | 1.7528 |
| (0.5, 0, 0.5) | −0.8096 | −0.7587 | −0.7584 | 1.5173 | 1.5176 | 1.7466 |
| (0.5, 0, 0.25) | −0.8096 | −0.7588 | −0.7585 | 1.5138 | 1.5141 | 1.7497 |
| (0, 0, 0.5) | −0.8442 | −0.8051 | −0.7979 | 0.9428 | 1.2490 | 1.6820 |
| (0, 0, 0.25) | −0.8441 | −0.8053 | −0.7979 | 0.9487 | 1.2426 | 1.6747 |
| (0.4, −0.167, 0.25) | −0.8861 | −0.8126 | −0.7711 | 1.4795 | 1.5614 | 1.6096 |
| (0.4, −0.167, 0.5) | −0.8862 | −0.8126 | −0.7711 | 1.4780 | 1.5620 | 1.6099 |
| (0.4, −0.167, −0.25) | −0.8863 | −0.8125 | −0.7711 | 1.4733 | 1.5597 | 1.6109 |
| (0.4, −0.167, 0) | −0.8862 | −0.8125 | −0.7712 | 1.4747 | 1.5594 | 1.6104 |
| (0, 0.167, 0.5) | −0.8697 | −0.8328 | −0.8268 | 0.9548 | 1.3082 | 1.5979 |
| (0.4, 0.167, 0.25) | −0.8860 | −0.8128 | −0.7715 | 1.4735 | 1.5598 | 1.6106 |
| (0.4, 0.167, 0.5) | −0.8859 | −0.8129 | −0.7715 | 1.4781 | 1.5622 | 1.6097 |
| (0.4, 0.167, −0.25) | −0.8858 | −0.8130 | −0.7715 | 1.4796 | 1.5616 | 1.6094 |
| (0, 0, 0) | −0.8443 | −0.8055 | −0.7979 | 0.9550 | 1.2362 | 1.6679 |
| (0.4, 0.167, 0) | −0.8860 | −0.8129 | −0.7716 | 1.4749 | 1.5596 | 1.6102 |
| (0, 0.167, 0.25) | −0.8697 | −0.8329 | −0.8271 | 0.9578 | 1.3034 | 1.5898 |
| (0, 0.167, −0.25) | −0.8696 | −0.8327 | −0.8271 | 0.9645 | 1.2999 | 1.6053 |
| (0, 0.167, 0) | −0.8698 | −0.8329 | −0.8273 | 0.9678 | 1.2952 | 1.5968 |
| (0.5, 0.167, 0) | −0.8417 | −0.7884 | −0.7881 | 1.5367 | 1.5370 | 1.7563 |
| (0.5, 0.167, −0.25) | −0.8417 | −0.7884 | −0.7881 | 1.5414 | 1.5417 | 1.7518 |
| (0.5, 0.167, 0.25) | −0.8416 | −0.7885 | −0.7882 | 1.5364 | 1.5368 | 1.7564 |
| (0.5, 0.167, 0.5) | −0.8416 | −0.7884 | −0.7882 | 1.5413 | 1.5417 | 1.7522 |
| (0.3, −0.333, 0.5) | −0.8823 | −0.8349 | −0.7932 | 1.3817 | 1.5388 | 1.5949 |
| (0.3, −0.333, −0.25) | −0.8824 | −0.8349 | −0.7932 | 1.3838 | 1.5369 | 1.5925 |
| (0.3, −0.333, 0) | −0.8827 | −0.8348 | −0.7933 | 1.3901 | 1.5439 | 1.5867 |
| (0.3, −0.333, 0.25) | −0.8827 | −0.8351 | −0.7933 | 1.3879 | 1.5459 | 1.5892 |
| (0.3, 0.333, 0) | −0.8824 | −0.8351 | −0.7936 | 1.3904 | 1.5438 | 1.5867 |
| (0.3, 0.333, 0.25) | −0.8821 | −0.8353 | −0.7936 | 1.3841 | 1.5368 | 1.5925 |
| (0.3, 0.333, 0.5) | −0.8820 | −0.8353 | −0.7936 | 1.3819 | 1.5386 | 1.5950 |
| (0.3, 0.333, −0.25) | −0.8823 | −0.8354 | −0.7937 | 1.3881 | 1.5458 | 1.5893 |
| (0.4, −0.333, 0.25) | −0.9668 | −0.8417 | −0.8004 | 1.5327 | 1.5895 | 1.6664 |
| (0.4, −0.333, 0) | −0.9669 | −0.8417 | −0.8005 | 1.5323 | 1.5867 | 1.6665 |
| (0.4, −0.333, −0.25) | −0.9665 | −0.8415 | −0.8005 | 1.5274 | 1.5820 | 1.6714 |
| (0.4, −0.333, 0.5) | −0.9667 | −0.8419 | −0.8006 | 1.5278 | 1.5846 | 1.6711 |
| (0.4, 0.333, 0) | −0.9665 | −0.8419 | −0.8009 | 1.5325 | 1.5868 | 1.6665 |
| (0.4, 0.333, 0.25) | −0.9659 | −0.8418 | −0.8009 | 1.5276 | 1.5819 | 1.6713 |
| (0.4, 0.333, −0.25) | −0.9664 | −0.8421 | −0.8009 | 1.5329 | 1.5894 | 1.6663 |
| (0.4, 0, 0.5) | −0.8451 | −0.8014 | −0.8010 | 1.4536 | 1.5376 | 1.5997 |
| (0.4, 0.333, 0.5) | −0.9662 | −0.8421 | −0.8010 | 1.5280 | 1.5845 | 1.6711 |
| (0.4, 0, 0) | −0.8452 | −0.8016 | −0.8011 | 1.4463 | 1.5374 | 1.5976 |
| (0.4, 0, 0.25) | −0.8452 | −0.8017 | −0.8011 | 1.4499 | 1.5378 | 1.5984 |
| (0.4, 0, −0.25) | −0.8454 | −0.8016 | −0.8011 | 1.4498 | 1.5378 | 1.5985 |
| (0.1, 0.167, 0.25) | −0.9275 | −0.8505 | −0.8065 | 1.0115 | 1.3235 | 1.5928 |
| (0.1, 0.167, 0.5) | −0.9274 | −0.8507 | −0.8065 | 1.0086 | 1.3276 | 1.6008 |
| (0.1, 0.167, −0.25) | −0.9277 | −0.8505 | −0.8065 | 1.0175 | 1.3199 | 1.6073 |
| (0.1, 0.167, 0) | −0.9277 | −0.8501 | −0.8066 | 1.0206 | 1.3157 | 1.5989 |
| (0.1, −0.167, 0.25) | −0.9274 | −0.8508 | −0.8069 | 1.0174 | 1.3198 | 1.6073 |
| (0.1, −0.167, 0.5) | −0.9271 | −0.8510 | −0.8069 | 1.0085 | 1.3275 | 1.6009 |
| (0.1, −0.167, −0.25) | −0.9272 | −0.8507 | −0.8069 | 1.0115 | 1.3235 | 1.5929 |
| (0.1, −0.167, 0) | −0.9274 | −0.8506 | −0.8070 | 1.0205 | 1.3156 | 1.5989 |
| (0.1, 0, 0.5) | −0.8797 | −0.8583 | −0.8338 | 0.9958 | 1.2670 | 1.6755 |
| (0.2, 0.5, 0.25) | −0.8539 | −0.8132 | −0.8125 | 1.3350 | 1.3364 | 1.6877 |
| (0.2, 0.5, 0.5) | −0.8539 | −0.8131 | −0.8127 | 1.3287 | 1.3289 | 1.6953 |
| (0.2, 0.5, 0) | −0.8538 | −0.8132 | −0.8128 | 1.3429 | 1.3431 | 1.6826 |
| (0.2, 0.5, −0.25) | −0.8537 | −0.8131 | −0.8128 | 1.3352 | 1.3362 | 1.6876 |
| (0.3, 0.5, 0.25) | −0.8546 | −0.8135 | −0.8129 | 1.4612 | 1.4638 | 1.7322 |
| (0.3, 0.5, −0.25) | −0.8545 | −0.8134 | −0.8129 | 1.4615 | 1.4635 | 1.7320 |
| (0.3, 0.5, 0) | −0.8545 | −0.8134 | −0.8130 | 1.4674 | 1.4677 | 1.7285 |
| (0.3, 0.5, 0.5) | −0.8545 | −0.8134 | −0.8130 | 1.4575 | 1.4578 | 1.7380 |
| (0.2, 0.333, 0.5) | −0.8607 | −0.8570 | −0.8150 | 1.2118 | 1.4766 | 1.5273 |
| (0.2, 0.333, 0) | −0.8605 | −0.8569 | −0.8151 | 1.2238 | 1.4860 | 1.5161 |
| (0.2, 0.333, 0.25) | −0.8605 | −0.8571 | −0.8151 | 1.2151 | 1.4762 | 1.5233 |
| (0.2, 0.333, −0.25) | −0.8604 | −0.8569 | −0.8151 | 1.2202 | 1.4863 | 1.5204 |
| (0.2, −0.333, −0.25) | −0.8602 | −0.8573 | −0.8154 | 1.2150 | 1.4764 | 1.5233 |
| (0.2, −0.333, 0) | −0.8602 | −0.8572 | −0.8155 | 1.2235 | 1.4862 | 1.5160 |
| (0.2, −0.333, 0.25) | −0.8601 | −0.8572 | −0.8155 | 1.2200 | 1.4865 | 1.5202 |
| (0.2, −0.333, 0.5) | −0.8604 | −0.8573 | −0.8155 | 1.2116 | 1.4768 | 1.5272 |
| (0.1, 0, 0.25) | −0.8797 | −0.8583 | −0.8337 | 1.0012 | 1.2609 | 1.6686 |
| (0.1, 0, −0.25) | −0.8797 | −0.8584 | −0.8337 | 1.0012 | 1.2610 | 1.6687 |
| (0.15, 0.417, 0.25) | −0.8737 | −0.8601 | −0.8185 | 1.2015 | 1.3617 | 1.5791 |
| (0.15, 0.417, 0.5) | −0.8737 | −0.8599 | −0.8185 | 1.1959 | 1.3567 | 1.5855 |
| (0.15, 0.417, −0.375) | −0.8736 | −0.8598 | −0.8185 | 1.1994 | 1.3605 | 1.5832 |
| (0.15, 0.417, −0.125) | −0.8736 | −0.8602 | −0.8185 | 1.2103 | 1.3713 | 1.5736 |
| (0.15, 0.417, 0) | −0.8735 | −0.8601 | −0.8186 | 1.2112 | 1.3718 | 1.5716 |
| (0.15, 0.417, 0.125) | −0.8736 | −0.8602 | −0.8186 | 1.2075 | 1.3677 | 1.5739 |
| (0.15, 0.417, −0.25) | −0.8737 | −0.8599 | −0.8186 | 1.2052 | 1.3666 | 1.5783 |
| (0.15, 0.417, 0.375) | −0.8737 | −0.8601 | −0.8187 | 1.1967 | 1.3571 | 1.5837 |
| (0.15, −0.417, 0) | −0.8731 | −0.8604 | −0.8189 | 1.2110 | 1.3720 | 1.5715 |
| (0.15, −0.417, 0.125) | −0.8734 | −0.8604 | −0.8189 | 1.2101 | 1.3715 | 1.5735 |
| (0.15, −0.417, 0.25) | −0.8734 | −0.8602 | −0.8189 | 1.2051 | 1.3669 | 1.5782 |
| (0.15, −0.417, 0.375) | −0.8733 | −0.8601 | −0.8189 | 1.1992 | 1.3607 | 1.5831 |
| (0.15, −0.417, 0.5) | −0.8734 | −0.8604 | −0.8189 | 1.1957 | 1.3568 | 1.5854 |
| (0.15, −0.417, −0.25) | −0.8734 | −0.8604 | −0.8189 | 1.2013 | 1.3618 | 1.5790 |
| (0.15, −0.417, −0.125) | −0.8732 | −0.8605 | −0.8190 | 1.2073 | 1.3679 | 1.5739 |
| (0.15, −0.417, −0.375) | −0.8734 | −0.8605 | −0.8191 | 1.1965 | 1.3573 | 1.5837 |
| (0.1, 0.333, 0.5) | −0.9513 | −0.8644 | −0.8219 | 1.0768 | 1.4218 | 1.4749 |
| (0.1, 0.333, −0.25) | −0.9541 | −0.8642 | −0.8221 | 1.0878 | 1.4333 | 1.4666 |
| (0.1, 0.333, 0) | −0.9523 | −0.8645 | −0.8222 | 1.0917 | 1.4352 | 1.4610 |
| (0.1, 0.333, 0.25) | −0.9495 | −0.8646 | −0.8222 | 1.0806 | 1.4235 | 1.4697 |
| (0.1, −0.333, 0.5) | −0.9513 | −0.8647 | −0.8223 | 1.0767 | 1.4219 | 1.4748 |
| (0.1, −0.333, 0.25) | −0.9539 | −0.8645 | −0.8224 | 1.0877 | 1.4335 | 1.4665 |
| (0.1, −0.333, 0) | −0.9523 | −0.8647 | −0.8225 | 1.0916 | 1.4353 | 1.4609 |
| (0.1, −0.333, −0.25) | −0.9495 | −0.8649 | −0.8226 | 1.0805 | 1.4235 | 1.4696 |
| (0.1, 0, 0) | −0.8799 | −0.8583 | −0.8338 | 1.0072 | 1.2547 | 1.6619 |
| (0.3, −0.167, 0) | −0.9672 | −0.8683 | −0.8285 | 1.3440 | 1.4510 | 1.5970 |
| (0.3, −0.167, 0.25) | −0.9665 | −0.8683 | −0.8285 | 1.3448 | 1.4511 | 1.6037 |
| (0.3, −0.167, −0.25) | −0.9665 | −0.8683 | −0.8286 | 1.3382 | 1.4568 | 1.5951 |
| (0.3, −0.167, 0.5) | −0.9656 | −0.8684 | −0.8287 | 1.3390 | 1.4570 | 1.6017 |
| (0.3, 0.167, −0.25) | −0.9662 | −0.8684 | −0.8288 | 1.3449 | 1.4512 | 1.6036 |
| (0.3, 0.167, 0) | −0.9667 | −0.8686 | −0.8290 | 1.3442 | 1.4511 | 1.5969 |
| (0.3, 0.167, 0.25) | −0.9657 | −0.8686 | −0.8290 | 1.3384 | 1.4569 | 1.5949 |
| (0.3, 0.167, 0.5) | −0.9652 | −0.8688 | −0.8290 | 1.3392 | 1.4572 | 1.6015 |
| (0.15, 0.5, 0.125) | −0.8809 | −0.8412 | −0.8405 | 1.2841 | 1.2846 | 1.6603 |
| (0.15, 0.5, 0.375) | −0.8812 | −0.8411 | −0.8405 | 1.2728 | 1.2732 | 1.6706 |
| (0.15, 0.5, 0) | −0.8810 | −0.8410 | −0.8406 | 1.2867 | 1.2870 | 1.6591 |
| (0.15, 0.5, 0.25) | −0.8811 | −0.8411 | −0.8406 | 1.2783 | 1.2789 | 1.6651 |
| (0.15, 0.5, 0.5) | −0.8811 | −0.8410 | −0.8406 | 1.2706 | 1.2708 | 1.6732 |
| (0.15, 0.5, −0.25) | −0.8810 | −0.8411 | −0.8406 | 1.2783 | 1.2788 | 1.6651 |
| (0.15, 0.5, −0.375) | −0.8810 | −0.8409 | −0.8407 | 1.2728 | 1.2732 | 1.6705 |
| (0.15, 0.5, −0.125) | −0.8810 | −0.8409 | −0.8407 | 1.2842 | 1.2846 | 1.6603 |
| (0, 0.333, 0.5) | −0.9279 | −0.9240 | −0.8867 | 1.0243 | 1.3990 | 1.4546 |
| (0, 0.333, 0.25) | −0.9281 | −0.9237 | −0.8869 | 1.0283 | 1.4019 | 1.4488 |
| (0.1, 0.417, 0) | −0.9264 | −0.8888 | −0.8479 | 1.1579 | 1.3368 | 1.5489 |
| (0.1, 0.417, 0.125) | −0.9265 | −0.8887 | −0.8479 | 1.1535 | 1.3327 | 1.5516 |
| (0.1, 0.417, 0.25) | −0.9266 | −0.8888 | −0.8480 | 1.1468 | 1.3262 | 1.5570 |
| (0.1, 0.417, 0.375) | −0.9269 | −0.8889 | −0.8481 | 1.1417 | 1.3208 | 1.5620 |
| (0.1, 0.417, 0.5) | −0.9269 | −0.8889 | −0.8481 | 1.1408 | 1.3199 | 1.5638 |
| (0.1, 0.417, −0.375) | −0.9266 | −0.8890 | −0.8481 | 1.1449 | 1.3238 | 1.5616 |
| (0.1, 0.417, −0.25) | −0.9265 | −0.8888 | −0.8481 | 1.1517 | 1.3303 | 1.5562 |
| (0.1, 0.417, −0.125) | −0.9266 | −0.8887 | −0.8481 | 1.1570 | 1.3358 | 1.5508 |
| (0.1, −0.417, 0) | −0.9260 | −0.8889 | −0.8483 | 1.1577 | 1.3370 | 1.5489 |
| (0.1, −0.417, 0.125) | −0.9263 | −0.8891 | −0.8484 | 1.1568 | 1.3359 | 1.5507 |
| (0.1, −0.417, 0.25) | −0.9262 | −0.8891 | −0.8484 | 1.1515 | 1.3305 | 1.5561 |
| (0.1, −0.417, 0.375) | −0.9263 | −0.8892 | −0.8484 | 1.1448 | 1.3239 | 1.5615 |
| (0.1, −0.417, −0.25) | −0.9264 | −0.8890 | −0.8484 | 1.1467 | 1.3263 | 1.5569 |
| (0.1, −0.417, −0.125) | −0.9262 | −0.8890 | −0.8484 | 1.1534 | 1.3328 | 1.5515 |
| (0.1, −0.417, 0.5) | −0.9266 | −0.8893 | −0.8485 | 1.1406 | 1.3200 | 1.5638 |
| (0.1, −0.417, −0.375) | −0.9266 | −0.8892 | −0.8485 | 1.1415 | 1.3210 | 1.5619 |
| (0, 0.333, −0.25) | −0.9280 | −0.9242 | −0.8872 | 1.0363 | 1.4112 | 1.4457 |
| (0, 0.333, 0) | −0.9278 | −0.9239 | −0.8872 | 1.0408 | 1.4143 | 1.4399 |
| (0.2, 0.167, 0.25) | −0.9416 | −0.9077 | −0.8658 | 1.1541 | 1.3773 | 1.5969 |
| (0.2, 0.167, 0) | −0.9416 | −0.9078 | −0.8659 | 1.1615 | 1.3705 | 1.6008 |
| (0.2, 0.167, 0.5) | −0.9418 | −0.9075 | −0.8659 | 1.1522 | 1.3804 | 1.6045 |
| (0.2, 0.167, −0.25) | −0.9416 | −0.9079 | −0.8661 | 1.1595 | 1.3736 | 1.6087 |
| (0.2, −0.167, 0.5) | −0.9416 | −0.9077 | −0.8661 | 1.1521 | 1.3802 | 1.6047 |
| (0.2, −0.167, 0) | −0.9414 | −0.9081 | −0.8663 | 1.1614 | 1.3704 | 1.6009 |
| (0.2, −0.167, −0.25) | −0.9414 | −0.9081 | −0.8663 | 1.1539 | 1.3771 | 1.5970 |
| (0.2, −0.167, 0.25) | −0.9414 | −0.9081 | −0.8664 | 1.1594 | 1.3734 | 1.6088 |
| (0.5, 0.333, −0.25) | −0.9248 | −0.8686 | −0.8684 | 1.5950 | 1.5955 | 1.7580 |
| (0.5, 0.333, 0) | −0.9252 | −0.8687 | −0.8685 | 1.5924 | 1.5929 | 1.7600 |
| (0.5, 0.333, 0.5) | −0.9244 | −0.8686 | −0.8685 | 1.5909 | 1.5914 | 1.7620 |
| (0.5, 0.333, 0.25) | −0.9248 | −0.8688 | −0.8686 | 1.5885 | 1.5890 | 1.7641 |
| (0.4, 0.5, 0.25) | −0.9191 | −0.8822 | −0.8816 | 1.5717 | 1.5739 | 1.7581 |
| (0.4, 0.5, 0.5) | −0.9187 | −0.8820 | −0.8816 | 1.5691 | 1.5695 | 1.7623 |
| (0.4, 0.5, 0) | −0.9194 | −0.8822 | −0.8818 | 1.5762 | 1.5766 | 1.7552 |
| (0.4, 0.5, −0.25) | −0.9190 | −0.8821 | −0.8818 | 1.5720 | 1.5735 | 1.7579 |
| (0.1, 0.5, 0.125) | −0.9203 | −0.8844 | −0.8837 | 1.2385 | 1.2390 | 1.6407 |
| (0.1, 0.5, 0.25) | −0.9204 | −0.8843 | −0.8838 | 1.2320 | 1.2326 | 1.6460 |
| (0.1, 0.5, 0.375) | −0.9208 | −0.8843 | −0.8838 | 1.2260 | 1.2264 | 1.6519 |
| (0.1, 0.5, 0) | −0.9205 | −0.8842 | −0.8839 | 1.2413 | 1.2415 | 1.6393 |
| (0.1, 0.5, 0.5) | −0.9211 | −0.8844 | −0.8840 | 1.2236 | 1.2238 | 1.6549 |
| (0.1, 0.5, −0.25) | −0.9207 | −0.8842 | −0.8840 | 1.2318 | 1.2328 | 1.6459 |
| (0.1, 0.5, −0.375) | −0.9211 | −0.8842 | −0.8840 | 1.2258 | 1.2266 | 1.6518 |
| (0.1, 0.5, −0.125) | −0.9205 | −0.8841 | −0.8840 | 1.2384 | 1.2391 | 1.6407 |
| (0.05, 0.417, 0.375) | −0.9600 | −0.9267 | −0.8914 | 1.1055 | 1.2968 | 1.5478 |
| (0.05, 0.417, 0.125) | −0.9605 | −0.9262 | −0.8915 | 1.1182 | 1.3096 | 1.5367 |
| (0.05, 0.417, 0.25) | −0.9595 | −0.9263 | −0.8915 | 1.1109 | 1.3025 | 1.5426 |
| (0.05, 0.417, 0.5) | −0.9616 | −0.9274 | −0.8916 | 1.1049 | 1.2957 | 1.5496 |
| (0.05, 0.417, 0) | −0.9624 | −0.9268 | −0.8917 | 1.1229 | 1.3137 | 1.5340 |
| (0.05, 0.417, −0.375) | −0.9636 | −0.9277 | −0.8917 | 1.1094 | 1.2994 | 1.5473 |

BoltzTraP2 returned −0.7585 eV for the valence band's top and 0.9420 eV for the conduction band's bottom. Their difference is a gap of 1.700 eV, against 1.705 eV in the run that relaxed the cell, which had rVV10 and other settings. A semilocal gap is too narrow, and a hybrid functional widens it by mixing in exact exchange. In separate runs in our DFT code, the dielectric-dependent hybrid of r²SCAN made this state's gap 3.955 eV wider than r²SCAN did, so for transport the two sides were moved that much further apart. That matters only for carriers that heat excites across it, and leaves the masses as they are.

A series can swing between its points, so 40 further k-points beside the edges were calculated and kept out of the fit:

| k | V1 calculated | V1 fitted | C1 calculated | C1 fitted |
| --- | --- | --- | --- | --- |
| (0.003, −0.012, −0.011) | −0.7980 | −0.7981 | 0.9550 | 0.9550 |
| (−0.016, −0.009, 0.028) | −0.7988 | −0.7988 | 0.9562 | 0.9561 |
| (−0.01, 0.032, −0.071) | −0.7996 | −0.7995 | 0.9554 | 0.9547 |
| (−0.041, 0.059, 0.057) | −0.8021 | −0.8045 | 0.9641 | 0.9628 |
| (0.003, −0.012, 0.239) | −0.7982 | −0.7981 | 0.9495 | 0.9494 |
| (−0.016, −0.009, 0.278) | −0.7989 | −0.7988 | 0.9492 | 0.9490 |
| (−0.01, 0.032, 0.179) | −0.7989 | −0.7995 | 0.9515 | 0.9508 |
| (−0.041, 0.059, 0.307) | −0.8021 | −0.8045 | 0.9554 | 0.9542 |
| (0.003, −0.012, 0.489) | −0.7981 | −0.7981 | 0.9429 | 0.9428 |
| (−0.016, −0.009, −0.472) | −0.7989 | −0.7988 | 0.9441 | 0.9441 |
| (−0.01, 0.032, 0.429) | −0.7993 | −0.7994 | 0.9437 | 0.9431 |
| (−0.041, 0.059, −0.443) | −0.8023 | −0.8044 | 0.9536 | 0.9524 |
| (0.003, 0.155, 0.239) | −0.8234 | −0.8234 | 0.9563 | 0.9551 |
| (−0.016, 0.158, 0.278) | −0.8184 | −0.8230 | 0.9566 | 0.9562 |
| (−0.01, 0.199, 0.179) | −0.8329 | −0.8367 | 0.9688 | 0.9730 |
| (−0.041, 0.226, 0.307) | −0.8232 | −0.8325 | 0.9803 | 0.9872 |
| (0.003, 0.155, 0.489) | −0.8231 | −0.8231 | 0.9526 | 0.9514 |
| (−0.016, 0.158, −0.472) | −0.8182 | −0.8227 | 0.9553 | 0.9548 |
| (−0.01, 0.199, 0.429) | −0.8327 | −0.8363 | 0.9616 | 0.9659 |
| (−0.041, 0.226, −0.443) | −0.8232 | −0.8324 | 0.9811 | 0.9881 |
| (0.403, 0.155, −0.011) | −0.7711 | −0.7734 | 1.4739 | 1.4748 |
| (0.384, 0.158, 0.028) | −0.7765 | −0.7768 | 1.4580 | 1.4551 |
| (0.39, 0.199, −0.071) | −0.7737 | −0.7674 | 1.4777 | 1.4745 |
| (0.359, 0.226, 0.057) | −0.7804 | −0.7690 | 1.4470 | 1.4387 |
| (0.403, 0.155, 0.239) | −0.7711 | −0.7733 | 1.4726 | 1.4736 |
| (0.384, 0.158, 0.278) | −0.7764 | −0.7767 | 1.4571 | 1.4541 |
| (0.39, 0.199, 0.179) | −0.7736 | −0.7673 | 1.4735 | 1.4705 |
| (0.359, 0.226, 0.307) | −0.7803 | −0.7689 | 1.4434 | 1.4355 |
| (−0.497, −0.012, −0.011) | −0.7588 | −0.7587 | 1.5089 | 1.5103 |
| (0.484, −0.009, 0.028) | −0.7592 | −0.7599 | 1.5014 | 1.5081 |
| (0.49, 0.032, −0.071) | −0.7593 | −0.7606 | 1.5065 | 1.5108 |
| (0.459, 0.059, 0.057) | −0.7619 | −0.7686 | 1.4897 | 1.4996 |
| (−0.497, −0.012, 0.239) | −0.7587 | −0.7588 | 1.5124 | 1.5138 |
| (0.484, −0.009, 0.278) | −0.7592 | −0.7599 | 1.5057 | 1.5124 |
| (0.49, 0.032, 0.179) | −0.7593 | −0.7606 | 1.5075 | 1.5118 |
| (0.459, 0.059, 0.307) | −0.7620 | −0.7687 | 1.4935 | 1.5037 |
| (−0.497, −0.012, 0.489) | −0.7587 | −0.7587 | 1.5159 | 1.5174 |
| (0.484, −0.009, −0.472) | −0.7591 | −0.7599 | 1.5082 | 1.5151 |
| (0.49, 0.032, 0.429) | −0.7592 | −0.7606 | 1.5123 | 1.5168 |
| (0.459, 0.059, −0.443) | −0.7618 | −0.7686 | 1.4965 | 1.5072 |

Over all the bands, weighted by how near each level is to its edge, the root mean square miss is 3.9 meV. The series overshoots the calculated edges by 1 meV at most.

### Valleys and band edges

A valley is a minimum of a band's distance from the gap. Minima with a barrier of under 15 meV between them count as one valley, which is placed at a point of symmetry if it holds one, and its depth is that of its lowest point. These lie within 0.3 eV of their edge. Copies are those that symmetry makes, less any that are joined in that way, and more copies or bands hold more carriers at the same energy.

| Carriers | k | Depth (eV) | Copies | Bands |
| --- | --- | --- | --- | --- |
| holes | (0.5, 0, 0.5) | 0.000 | 1 | 2 |
| holes | (−0.25, 0.5, 0.25) | 0.046 | 2 | 1 |
| holes | (0, 0, 0.5) | 0.047 | 1 | 1 |
| holes | (0.5, 0, 0.5) | 0.051 | 1 | 2 |
| holes | (−0.25, −0.438, 0.139) | 0.082 | 2 | 1 |
| holes | (0.25, 0.5, 0.083) | 0.082 | 2 | 1 |
| holes | (0, 0, 0.5) | 0.085 | 1 | 2 |
| holes | (0, 0, 0.5) | 0.176 | 1 | 1 |
| holes | (0.5, 0, 0) | 0.214 | 1 | 1 |
| holes | (0.5, 0.5, 0.5) | 0.235 | 1 | 2 |
| electrons | (0, 0, 0.5) | 0.000 | 1 | 1 |
| electrons | (0, 0.5, 0.5) | 0.240 | 1 | 1 |
| electrons | (0, 0, 0) | 0.294 | 1 | 1 |

The highest valence band is 0.21 eV wide among the calculated points, and the lowest conduction band 0.68 eV.

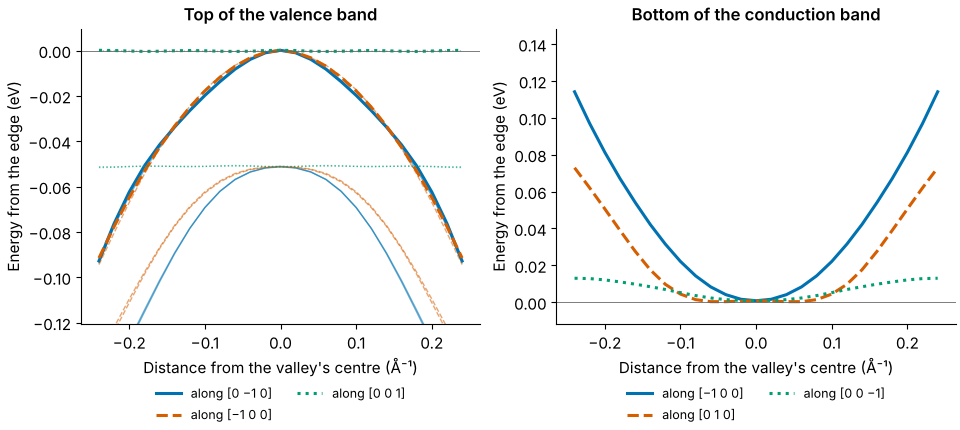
The interpolated bands of RbXeF3 (S5) near each edge, in r²SCAN, along the three principal axes of that side's conductivity. Thick lines are the band at the edge, and thin ones any of the next three that come into view. The two panels have their own scales.

The band at the holes' edge, in eV from that edge, through k = (0.5, 0, 0.5):

| Distance (Å⁻¹) | Along [0 −1 0] | Along [−1 0 0] | Along [0 0 1] |
| --- | --- | --- | --- |
| −0.24 | −0.0928 | −0.0915 | 0.0001 |
| −0.22 | −0.0763 | −0.0776 | 0.0000 |
| −0.20 | −0.0624 | −0.0648 | −0.0002 |
| −0.18 | −0.0509 | −0.0532 | −0.0004 |
| −0.16 | −0.0416 | −0.0427 | −0.0003 |
| −0.14 | −0.0337 | −0.0333 | −0.0001 |
| −0.12 | −0.0265 | −0.0250 | 0.0000 |
| −0.10 | −0.0198 | −0.0178 | −0.0001 |
| −0.08 | −0.0137 | −0.0118 | −0.0003 |
| −0.06 | −0.0082 | −0.0069 | −0.0004 |
| −0.04 | −0.0039 | −0.0032 | −0.0003 |
| −0.02 | −0.0010 | −0.0008 | 0.0000 |
| 0.00 | 0.0001 | 0.0001 | 0.0001 |
| 0.02 | −0.0010 | −0.0008 | 0.0000 |
| 0.04 | −0.0039 | −0.0032 | −0.0003 |
| 0.06 | −0.0082 | −0.0069 | −0.0004 |
| 0.08 | −0.0137 | −0.0118 | −0.0003 |
| 0.10 | −0.0198 | −0.0178 | −0.0001 |
| 0.12 | −0.0265 | −0.0250 | 0.0000 |
| 0.14 | −0.0337 | −0.0333 | −0.0001 |
| 0.16 | −0.0416 | −0.0427 | −0.0003 |
| 0.18 | −0.0509 | −0.0532 | −0.0004 |
| 0.20 | −0.0624 | −0.0648 | −0.0002 |
| 0.22 | −0.0763 | −0.0776 | 0.0000 |
| 0.24 | −0.0928 | −0.0915 | 0.0001 |

Its rise is its mean move away from the gap at ±0.04 Å⁻¹, and a parabola has m/mₑ = 3.81 eV Å² × k² over that rise. These masses are the fitted series' at this one point, and the next section's average over all the warm carriers. A rise that is smaller than the fit's miss of 3.9 meV gives only a rough one.

| Along | Rise (meV) | Mass (mₑ) |
| --- | --- | --- |
| [0 −1 0] | 4.00 | 1.5 |
| [−1 0 0] | 3.30 | 1.8 |
| [0 0 1] | 0.40 | 15 |

The band at the electrons' edge, in eV from that edge, through k = (0, 0, 0.5):

| Distance (Å⁻¹) | Along [−1 0 0] | Along [0 1 0] | Along [0 0 −1] |
| --- | --- | --- | --- |
| −0.24 | 0.1141 | 0.0729 | 0.0130 |
| −0.22 | 0.0969 | 0.0620 | 0.0128 |
| −0.20 | 0.0813 | 0.0506 | 0.0121 |
| −0.18 | 0.0671 | 0.0390 | 0.0110 |
| −0.16 | 0.0542 | 0.0277 | 0.0098 |
| −0.14 | 0.0422 | 0.0176 | 0.0084 |
| −0.12 | 0.0315 | 0.0097 | 0.0069 |
| −0.10 | 0.0221 | 0.0044 | 0.0052 |
| −0.08 | 0.0143 | 0.0014 | 0.0036 |
| −0.06 | 0.0083 | 0.0003 | 0.0023 |
| −0.04 | 0.0041 | 0.0003 | 0.0014 |
| −0.02 | 0.0016 | 0.0006 | 0.0010 |
| 0.00 | 0.0008 | 0.0008 | 0.0008 |
| 0.02 | 0.0016 | 0.0006 | 0.0010 |
| 0.04 | 0.0041 | 0.0003 | 0.0014 |
| 0.06 | 0.0083 | 0.0003 | 0.0023 |
| 0.08 | 0.0143 | 0.0014 | 0.0036 |
| 0.10 | 0.0221 | 0.0044 | 0.0052 |
| 0.12 | 0.0315 | 0.0097 | 0.0069 |
| 0.14 | 0.0422 | 0.0176 | 0.0084 |
| 0.16 | 0.0542 | 0.0277 | 0.0098 |
| 0.18 | 0.0671 | 0.0390 | 0.0110 |
| 0.20 | 0.0813 | 0.0506 | 0.0121 |
| 0.22 | 0.0969 | 0.0620 | 0.0128 |
| 0.24 | 0.1141 | 0.0729 | 0.0130 |

Its rises and masses are found in the same way. A rise that is smaller than the fit's miss gives only a rough mass.

| Along | Rise (meV) | Mass (mₑ) |
| --- | --- | --- |
| [−1 0 0] | 3.30 | 1.8 |
| [0 1 0] | −0.50 | bends towards the gap |
| [0 0 −1] | 0.60 | 10 |

### Effective masses

The mass that counts for conduction averages over every valley and band that the carriers occupy. With one time τ between collisions, σ = ne²τ/m, so the calculated σ/τ and n give the tensor 1/m without any knowledge of τ.

For holes at 300 K, BoltzTraP2 returned these densities and conductivities, with σ/τ in 10¹⁶ S/(m s):

| Fermi level into the band (eV) | Holes per cm³ | xx | xy | xz | yy | yz | zz |
| --- | --- | --- | --- | --- | --- | --- | --- |
| −0.300 | 1.01×10¹⁶ | 0.0091 | −0.0001 | 0.0000 | 0.0119 | −0.0001 | 0.0000 |
| −0.280 | 2.19×10¹⁶ | 0.0198 | −0.0001 | −0.0001 | 0.0258 | −0.0001 | 0.0000 |
| −0.260 | 4.76×10¹⁶ | 0.0430 | −0.0003 | −0.0001 | 0.0560 | −0.0003 | 0.0000 |
| −0.240 | 1.03×10¹⁷ | 0.0933 | −0.0007 | −0.0003 | 0.1214 | −0.0006 | 0.0000 |
| −0.220 | 2.24×10¹⁷ | 0.2022 | −0.0015 | −0.0006 | 0.2632 | −0.0013 | 0.0000 |
| −0.200 | 4.85×10¹⁷ | 0.4382 | −0.0033 | −0.0012 | 0.5705 | −0.0029 | 0.0001 |
| −0.180 | 1.05×10¹⁸ | 0.9497 | −0.0070 | −0.0026 | 1.2363 | −0.0063 | 0.0002 |
| −0.160 | 2.28×10¹⁸ | 2.0578 | −0.0153 | −0.0057 | 2.6787 | −0.0136 | 0.0005 |
| −0.140 | 4.94×10¹⁸ | 4.4562 | −0.0330 | −0.0123 | 5.8008 | −0.0294 | 0.0010 |
| −0.120 | 1.07×10¹⁹ | 9.6388 | −0.0713 | −0.0267 | 12.5471 | −0.0637 | 0.0021 |
| −0.100 | 2.31×10¹⁹ | 20.7978 | −0.1535 | −0.0575 | 27.0722 | −0.1374 | 0.0046 |
| −0.080 | 4.96×10¹⁹ | 44.6420 | −0.3274 | −0.1234 | 58.1058 | −0.2948 | 0.0098 |

Between those rows, the 1.0×10¹⁷ holes per cm³ of a net doping of 10¹⁷ have this σ/τ, in the same unit:

```
    0.090363    -0.000670    -0.000250
   -0.000670     0.117629    -0.000597
   -0.000250    -0.000597     0.000019
```

Dividing by ne²/mₑ = 0.2818, also in that unit, gives 1/m in 1/mₑ:

```
    0.32067    -0.00238    -0.00089
   -0.00238     0.41743    -0.00212
   -0.00089    -0.00212     0.00007
```

Its principal masses are 2.4 along [0 1 0], 3.1 along [1 0 0] and over 30 along [0 0 1]. The conductivity mass of grains side by side is their harmonic mean, 4.06 mₑ. The Fermi level lies 0.241 eV from the edge, inside the gap, where one parabolic band of free electrons would hold 2.26×10¹⁵ per cm³. The density-of-states mass is therefore (1.00×10¹⁷/2.26×10¹⁵)^(2/3) = 12.5 mₑ.

With four different tenths of the k-points left out of the fit, though never the two at the edges, the conductivity mass is 4.183, 4.116, 4.054 and 4.085. Its largest change, 0.12 mₑ, is taken as the error from the sampling.

For electrons at 300 K, BoltzTraP2 returned these densities and conductivities, with σ/τ in 10¹⁶ S/(m s):

| Fermi level into the band (eV) | Electrons per cm³ | xx | xy | xz | yy | yz | zz |
| --- | --- | --- | --- | --- | --- | --- | --- |
| −0.250 | 1.10×10¹⁶ | 0.0166 | 0.0000 | 0.0000 | 0.0113 | 0.0001 | 0.0006 |
| −0.230 | 2.38×10¹⁶ | 0.0360 | 0.0000 | −0.0001 | 0.0244 | 0.0002 | 0.0013 |
| −0.210 | 5.16×10¹⁶ | 0.0781 | 0.0000 | −0.0002 | 0.0530 | 0.0004 | 0.0029 |
| −0.190 | 1.12×10¹⁷ | 0.1694 | 0.0001 | −0.0004 | 0.1148 | 0.0008 | 0.0063 |
| −0.170 | 2.42×10¹⁷ | 0.3670 | 0.0002 | −0.0010 | 0.2488 | 0.0017 | 0.0137 |
| −0.150 | 5.24×10¹⁷ | 0.7950 | 0.0004 | −0.0021 | 0.5390 | 0.0036 | 0.0296 |
| −0.130 | 1.13×10¹⁸ | 1.7204 | 0.0008 | −0.0045 | 1.1667 | 0.0077 | 0.0639 |
| −0.110 | 2.45×10¹⁸ | 3.7155 | 0.0017 | −0.0098 | 2.5207 | 0.0166 | 0.1377 |
| −0.090 | 5.27×10¹⁸ | 7.9905 | 0.0037 | −0.0210 | 5.4254 | 0.0350 | 0.2945 |
| −0.070 | 1.13×10¹⁹ | 17.0317 | 0.0079 | −0.0448 | 11.5845 | 0.0718 | 0.6201 |
| −0.050 | 2.36×10¹⁹ | 35.6492 | 0.0166 | −0.0939 | 24.3337 | 0.1387 | 1.2657 |
| −0.030 | 4.79×10¹⁹ | 72.0629 | 0.0333 | −0.1906 | 49.5210 | 0.2365 | 2.4377 |
| −0.010 | 9.17×10¹⁹ | 137.2140 | 0.0626 | −0.3653 | 95.3759 | 0.3140 | 4.2659 |

Between those rows, the 1.0×10¹⁷ electrons per cm³ of a net doping of 10¹⁷ have this σ/τ, in the same unit:

```
    0.151597     0.000071    -0.000398
    0.000071     0.102759     0.000686
   -0.000398     0.000686     0.005647
```

Dividing by ne²/mₑ = 0.2818, also in that unit, gives 1/m in 1/mₑ:

```
    0.53797     0.00025    -0.00141
    0.00025     0.36466     0.00243
   -0.00141     0.00243     0.02004
```

Its principal masses are 1.9 along [1 0 0], 2.7 along [0 1 0] and over 30 along [0 0 1]. The conductivity mass of grains side by side is their harmonic mean, 3.25 mₑ. The Fermi level lies 0.193 eV from the edge, inside the gap, where one parabolic band of free electrons would hold 1.44×10¹⁶ per cm³. The density-of-states mass is therefore (1.00×10¹⁷/1.44×10¹⁶)^(2/3) = 3.63 mₑ.

With four different tenths of the k-points left out of the fit, though never the two at the edges, the conductivity mass is 3.247, 3.274, 3.094 and 3.234. Its largest change, 0.16 mₑ, is taken as the error from the sampling. BoltzTraP2's four fits and sums, for both carriers, took 20 s on 4 CPUs (AMD EPYC).

Hotter carriers reach further from the edge, where a band is no longer a parabola and other valleys begin:

| Carriers | T (K) | Lightest | Middle | Heaviest | Conductivity mass | Density-of-states mass |
| --- | --- | --- | --- | --- | --- | --- |
| holes | 300 | 2.40 | 3.12 | over 30 | 4.06 | 12.5 |
| holes | 600 | 3.45 | 4.44 | over 30 | 5.83 | 12.9 |
| holes | 900 | 4.86 | 6.25 | over 30 | 8.21 | 12.8 |
| electrons | 300 | 1.86 | 2.74 | over 30 | 3.25 | 3.63 |
| electrons | 600 | 1.98 | 2.42 | over 30 | 3.23 | 2.97 |
| electrons | 900 | 2.12 | 2.22 | over 30 | 3.23 | 2.65 |

### The undoped crystal

A band holds carriers as N = 2(m kT/2πħ²)^(3/2) levels at its edge would, with m the density-of-states mass above. Heat then excites nᵢ = √(N_c N_v) exp(−E_g/2kT) of each kind. The gap is 1.700 + 3.955 = 5.655 eV, with the correction from the dielectric-dependent hybrid of r²SCAN, and is kept at its value for atoms at rest. Hybrids differ in how much exact exchange they mix in, and so in the gap. In the calculation of this polymorph's optics, HSE06 widens it by 3.140 − 1.705 = 1.435 eV. That would multiply nᵢ at 300 K by exp((3.955 − 1.435) eV/2kT), which is about 1.5×10²¹, and shows how uncertain nᵢ is.

| T (K) | N_c (per cm³) | N_v (per cm³) | E_g/2kT | nᵢ (per cm³) | Fermi level above the valence top (eV) |
| --- | --- | --- | --- | --- | --- |
| 300 | 1.74×10²⁰ | 1.11×10²¹ | 109.38 | 1.38×10⁻²⁷ | 2.852 |
| 600 | 3.63×10²⁰ | 3.28×10²¹ | 54.69 | 0.00193 | 2.885 |
| 900 | 5.63×10²⁰ | 5.96×10²¹ | 36.46 | 2.68×10⁵ | 2.919 |

### Limits

A mass's error bar is its largest change when a tenth of the k-points is left out of the fit. That covers the sampling alone, and not the functional or the model. Two of the holes' bands meet within 0.1 eV of the edge. The series rounds such a crossing, which can move the mass by more than its error bar. Spin–orbit coupling is left out of S5, though heavy elements make up much of a band edge in the run that relaxed the cell, so that side's mass is uncertain. No Boltzmann mobility is given for holes. The holes' conductivity mass is over 3 electron masses, so they would go only about an atomic spacing between collisions, and band transport doesn't describe them. No Boltzmann mobility is given for electrons. The electrons' conductivity mass is over 3 electron masses, so they would go only about an atomic spacing between collisions, and band transport doesn't describe them. Whether the crystal can be doped is a question for its defects.

## Thermoelectric transport in RbXeF3 (S5)

The bands are VASP's, in r²SCAN, with a Hubbard U where the polymorph has one.

The values are those of state S5, which stands for the polymorph. The bands, and any rates of scattering, are those of the calculation of the carriers.

### From the bands alone

The Seebeck coefficient S is the mean entropy that a carrier takes with it, over its charge. It depends on how the time between collisions changes with energy, and not on its size, so with few carriers, all of one kind, the bands nearly settle it. Rigid bands are filled to each doping. Two simple models show how much it hangs on the scattering: one time for all carriers, and a rate in proportion to the density of states, as sound waves give. σ/τ is the conductivity for each second of that one time. A mean S is tr(σS)/tr σ, in which each direction counts by its conductivity, so off-diagonal terms can put it outside the three entries shown. The second model's rate can turn the sign of S, which is that model's doing and no prediction. Where heat excites about as many carriers as the doping gives, electrons and holes cancel in S, which then hangs on the gap and on the ratio of their times.

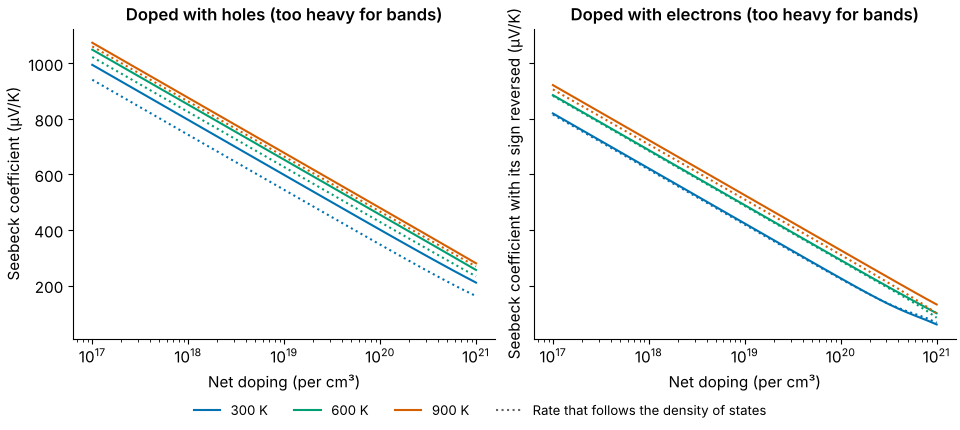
The Seebeck coefficient of RbXeF3 (S5) from its bands alone, for grains side by side. Solid lines give every carrier the same time between collisions, and dotted ones a rate of scattering in proportion to the density of states. Where the carriers are too heavy for bands, the values are only formal.

With holes, which are too heavy for band transport, so that these are formal values, BoltzTraP2's sums give the following, with S in μV/K:

| T (K) | Net doping per cm³ | Fermi level into the band (eV) | S xx | S yy | S zz | Mean S | Mean S in the second model | σ/τ (S/(m s)) |
| --- | --- | --- | --- | --- | --- | --- | --- | --- |
| 300 | 10¹⁷ | −0.241 | +996 | +994 | +1039 | +995 | +941 | 6.93×10¹⁴ |
| 300 | 3×10¹⁷ | −0.212 | +901 | +900 | +953 | +901 | +847 | 2.08×10¹⁵ |
| 300 | 10¹⁸ | −0.181 | +798 | +796 | +855 | +797 | +743 | 6.93×10¹⁵ |
| 300 | 3×10¹⁸ | −0.153 | +703 | +701 | +760 | +702 | +648 | 2.08×10¹⁶ |
| 300 | 10¹⁹ | −0.122 | +599 | +598 | +657 | +598 | +545 | 6.93×10¹⁶ |
| 300 | 3×10¹⁹ | −0.093 | +505 | +503 | +563 | +504 | +450 | 2.07×10¹⁷ |
| 300 | 10²⁰ | −0.061 | +402 | +400 | +461 | +401 | +348 | 6.88×10¹⁷ |
| 300 | 3×10²⁰ | −0.032 | +309 | +307 | +370 | +308 | +256 | 2.03×10¹⁸ |
| 300 | 10²¹ | +0.005 | +212 | +210 | +277 | +210 | +162 | 6.47×10¹⁸ |
| 600 | 10¹⁷ | −0.538 | +1050 | +1049 | +1205 | +1050 | +1023 | 4.84×10¹⁴ |
| 600 | 3×10¹⁷ | −0.481 | +956 | +955 | +1111 | +955 | +929 | 1.45×10¹⁵ |
| 600 | 10¹⁸ | −0.419 | +852 | +851 | +1007 | +852 | +825 | 4.84×10¹⁵ |
| 600 | 3×10¹⁸ | −0.362 | +758 | +757 | +913 | +757 | +731 | 1.45×10¹⁶ |
| 600 | 10¹⁹ | −0.299 | +654 | +653 | +809 | +653 | +627 | 4.84×10¹⁶ |
| 600 | 3×10¹⁹ | −0.243 | +559 | +558 | +714 | +559 | +532 | 1.45×10¹⁷ |
| 600 | 10²⁰ | −0.180 | +455 | +454 | +610 | +455 | +429 | 4.82×10¹⁷ |
| 600 | 3×10²⁰ | −0.122 | +361 | +360 | +516 | +360 | +335 | 1.43×10¹⁸ |
| 600 | 10²¹ | −0.056 | +256 | +256 | +413 | +256 | +233 | 4.63×10¹⁸ |
| 900 | 10¹⁷ | −0.853 | +1074 | +1075 | +1194 | +1075 | +1062 | 3.43×10¹⁴ |
| 900 | 3×10¹⁷ | −0.768 | +980 | +980 | +1099 | +980 | +967 | 1.03×10¹⁵ |
| 900 | 10¹⁸ | −0.674 | +876 | +876 | +996 | +876 | +863 | 3.43×10¹⁵ |
| 900 | 3×10¹⁸ | −0.589 | +781 | +782 | +901 | +782 | +769 | 1.03×10¹⁶ |
| 900 | 10¹⁹ | −0.496 | +678 | +678 | +797 | +678 | +665 | 3.43×10¹⁶ |
| 900 | 3×10¹⁹ | −0.410 | +583 | +583 | +703 | +583 | +570 | 1.03×10¹⁷ |
| 900 | 10²⁰ | −0.317 | +479 | +480 | +599 | +479 | +466 | 3.42×10¹⁷ |
| 900 | 3×10²⁰ | −0.230 | +384 | +385 | +503 | +385 | +372 | 1.02×10¹⁸ |
| 900 | 10²¹ | −0.134 | +280 | +280 | +398 | +280 | +268 | 3.30×10¹⁸ |

With four different tenths of the k-points left out of the fit, the mean S at 300 K and 10¹⁹ holes per cm³ is +601.1, +600.0, +599.7 and +599.0.

With electrons, which are too heavy for band transport, so that these are formal values, BoltzTraP2's sums give the following, with S in μV/K:

| T (K) | Net doping per cm³ | Fermi level into the band (eV) | S xx | S yy | S zz | Mean S | Mean S in the second model | σ/τ (S/(m s)) |
| --- | --- | --- | --- | --- | --- | --- | --- | --- |
| 300 | 10¹⁷ | −0.193 | −815 | −831 | −748 | −820 | −816 | 8.67×10¹⁴ |
| 300 | 3×10¹⁷ | −0.164 | −721 | −737 | −653 | −725 | −721 | 2.60×10¹⁵ |
| 300 | 10¹⁸ | −0.133 | −617 | −633 | −549 | −622 | −618 | 8.67×10¹⁵ |
| 300 | 3×10¹⁸ | −0.105 | −522 | −538 | −455 | −527 | −523 | 2.60×10¹⁶ |
| 300 | 10¹⁹ | −0.073 | −419 | −435 | −351 | −423 | −420 | 8.66×10¹⁶ |
| 300 | 3×10¹⁹ | −0.043 | −324 | −340 | −257 | −329 | −325 | 2.59×10¹⁷ |
| 300 | 10²⁰ | −0.007 | −221 | −237 | −155 | −226 | −224 | 8.60×10¹⁷ |
| 300 | 3×10²⁰ | +0.037 | −130 | −149 | −70 | −137 | −138 | 2.55×10¹⁸ |
| 300 | 10²¹ | +0.139 | −49 | −71 | +6 | −60 | −66 | 9.22×10¹⁸ |
| 600 | 10¹⁷ | −0.424 | −874 | −903 | −806 | −886 | −883 | 8.73×10¹⁴ |
| 600 | 3×10¹⁷ | −0.367 | −779 | −809 | −712 | −791 | −789 | 2.62×10¹⁵ |
| 600 | 10¹⁸ | −0.305 | −675 | −705 | −608 | −688 | −685 | 8.74×10¹⁵ |
| 600 | 3×10¹⁸ | −0.248 | −581 | −611 | −513 | −593 | −590 | 2.62×10¹⁶ |
| 600 | 10¹⁹ | −0.185 | −477 | −507 | −410 | −489 | −487 | 8.74×10¹⁶ |
| 600 | 3×10¹⁹ | −0.127 | −382 | −412 | −315 | −395 | −392 | 2.62×10¹⁷ |
| 600 | 10²⁰ | −0.060 | −279 | −309 | −211 | −292 | −289 | 8.75×10¹⁷ |
| 600 | 3×10²⁰ | +0.012 | −185 | −216 | −118 | −199 | −195 | 2.64×10¹⁸ |
| 600 | 10²¹ | +0.135 | −86 | −114 | −32 | −100 | −84 | 9.15×10¹⁸ |
| 900 | 10¹⁷ | −0.670 | −905 | −941 | −844 | −922 | −907 | 8.74×10¹⁴ |
| 900 | 3×10¹⁷ | −0.585 | −811 | −847 | −749 | −828 | −812 | 2.62×10¹⁵ |
| 900 | 10¹⁸ | −0.491 | −707 | −743 | −645 | −724 | −708 | 8.74×10¹⁵ |
| 900 | 3×10¹⁸ | −0.406 | −612 | −648 | −551 | −629 | −614 | 2.62×10¹⁶ |
| 900 | 10¹⁹ | −0.312 | −508 | −545 | −447 | −525 | −510 | 8.74×10¹⁶ |
| 900 | 3×10¹⁹ | −0.225 | −414 | −450 | −352 | −431 | −415 | 2.62×10¹⁷ |
| 900 | 10²⁰ | −0.127 | −310 | −346 | −249 | −327 | −311 | 8.74×10¹⁷ |
| 900 | 3×10²⁰ | −0.028 | −215 | −251 | −156 | −233 | −214 | 2.63×10¹⁸ |
| 900 | 10²¹ | +0.116 | −112 | −149 | −68 | −132 | −100 | 8.71×10¹⁸ |

With four different tenths of the k-points left out of the fit, the mean S at 300 K and 10¹⁹ electrons per cm³ is −423.8, −423.6, −440.4 and −423.3.

### Limits

The error bar on a Seebeck coefficient from the bands alone is its largest change when a tenth of the k-points is left out of the fit. That covers the sampling alone, and not the functional or the model. Two of the holes' bands meet within 0.1 eV of the edge. The series rounds such a crossing, which can move the mass by more than its error bar. Spin–orbit coupling is left out of S5, though heavy elements make up much of a band edge in the run that relaxed the cell, so that side's mass is uncertain. No power factor is given for holes. The holes' conductivity mass is over 3 electron masses, so they would go only about an atomic spacing between collisions, and band transport doesn't describe them. No power factor is given for electrons. The electrons' conductivity mass is over 3 electron masses, so they would go only about an atomic spacing between collisions, and band transport doesn't describe them. The holes are so heavy that they may hop, and the Seebeck coefficient of a band then doesn't apply. The electrons are so heavy that they may hop, and the Seebeck coefficient of a band then doesn't apply. The bands are taken as rigid, and as they are at 0 K. Whether the crystal can be doped so far, or survives these temperatures, isn't decided here.
